# Simulated properties of Cs3ReS3F, polymorph S8

The nominal charges in Cs3ReS3F are Cs +1, Re +4, S -2 and F -1. A structure search gave the polymorphs and their orderings their names. “The learned potential” is the interatomic potential of that search. Our DFT code, like VASP, is a plane-wave DFT code. r²SCAN+EpsX is a hybrid whose share of exact exchange is set by the crystal's calculated ε∞. These logs supplement a report on the compound, whose other calculations supply the inputs that aren't derived here.

S8, an ordered state, as relaxed in r²SCAN+rVV10 with no U, in fractional coordinates:
Cmc21; a 7.911, b 15.316, c 15.841, α 90.0, β 90.0, γ 90.0
Cs 4a 0.500 0.429 0.585
Cs 4a 0.500 0.189 0.557
Cs 4a 0.000 0.150 0.853
Cs 4a 0.000 0.427 0.544
Cs 4a 0.500 0.221 0.847
Cs 4a 0.500 0.318 0.068
Re 8b 0.852 0.437 0.784
S 8b 0.789 0.317 0.717
S 8b 0.760 0.439 0.916
S 8b 0.285 0.054 0.711
F 8b 0.252 0.305 0.489
Cs has 8 S/F at 2.86–4.08 Å; Re has 3 S at 2.19–2.20 Å; Re–Re contacts of 2.34 Å.
By those neighbours, the Cs polyhedra share corners, edges and faces with one another and form a three-dimensional network; no two Re share an anion. All the bonds between cations and anions together form a three-dimensional network.

A calculation below may use another cell or other axes, or relax the structure again.

## Magnetism of Cs3ReS3F, polymorph S8

These runs look for the magnetic ground state. They fix a Hubbard U, try several fillings of the open shells, and go on to compare spin orders where there are any to compare.

Starting structure, polymorph S8, as r²SCAN+rVV10 relaxed it
atoms  volume (Å³ an atom)
32     29.991

Our DFT code, linear response in r²SCAN+U, polymorph S8, in a first state, with U in = Re 4.0 eV, cell repeated 1×1×1
Crystal: 32 atoms, lattice volume = 959.709 Å³
Re (atom 28 and its equivalents): n₀ = 5.7339, χ₀ = -0.8133 eV⁻¹, χ = -0.2293 eV⁻¹, U = 3.081 eV
Re (atom 30 and its equivalents): n₀ = 5.7339, χ₀ = -0.8134 eV⁻¹, χ = -0.2293 eV⁻¹, U = 3.081 eV

Our DFT code, linear response in r²SCAN+U, polymorph S8, in the lowest state of the search below, with U in = Re 3.08 eV, cell repeated 1×1×1
Crystal: 32 atoms, lattice volume = 959.709 Å³
Re (atom 28 and its equivalents): n₀ = 5.7245, χ₀ = -0.8181 eV⁻¹, χ = -0.2297 eV⁻¹, U = 3.075 eV
Re (atom 29 and its equivalents): n₀ = 5.7245, χ₀ = -0.8181 eV⁻¹, χ = -0.2297 eV⁻¹, U = 3.075 eV

U by element, polymorph S8. The U used comes from the state before the last search, as the mean over that element's sites, and the last column is how far it moves when recalculated in that search's lowest state
element  U used (eV)  from             change (eV)
Re       3.08         linear response  0.0

Occupation-matrix control in r²SCAN+U, polymorph S8, Re with 3 electrons: 12 of 12 starts converged, and the lowest 12 end within 1 meV an ion of each other
above lowest (eV an ion)  gap (eV)  moments (μB)
0.0000                    1.38      Re |m| 0.00 to 0.00

Our DFT code, U-ramping in r²SCAN+U, polymorph S8 (some columns)
ramp step   1: up U = 0.0000 eV  F+E_penalty+E_count = -125899.20127118 eV  (n_scf = 19, accepted)
ramp step   2: up U = 0.2500 eV  F+E_penalty+E_count = -125897.99647746 eV  (n_scf = 9, accepted)
ramp step   3: up U = 0.5000 eV  F+E_penalty+E_count = -125896.79234552 eV  (n_scf = 9, accepted)
ramp step   4: up U = 1.0000 eV  F+E_penalty+E_count = -125894.38615356 eV  (n_scf = 10, accepted)
ramp step   5: up U = 1.5000 eV  F+E_penalty+E_count = -125891.98288083 eV  (n_scf = 10, accepted)
ramp step   6: up U = 2.2500 eV  F+E_penalty+E_count = -125888.38390635 eV  (n_scf = 10, accepted)
ramp step   7: up U = 3.0000 eV  F+E_penalty+E_count = -125884.79278820 eV  (n_scf = 10, accepted)
ramp step   8: up U = 3.0800 eV  F+E_penalty+E_count = -125884.41023829 eV  (n_scf = 8, accepted)

The routes to the ground state at that U, polymorph S8. Each is named for its start, which the run is free to leave. The fillings tried have the nominal charge's count of electrons, or one within an electron of it. Where none of them beat the state that the search began with, an element's lowest filling is that state's
route                          E (eV)         gap (eV)  moments (μB)
lowest of all                  -125884.44976  1.401     Re +0.43,-0.43,-0.43,+0.43
each element's lowest filling  -125884.41023  1.384     Re +0.00,-0.00,-0.00,+0.00
Our code's search              -125884.44976  1.401     Re +0.43,-0.43,-0.43,+0.43
U-ramping                      -125884.41024  1.384     Re -0.00,-0.00,-0.00,-0.00

The state that goes on, after relaxation of the cell and atoms in r²SCAN+U+D4, polymorph S8
state      atoms  volume (Å³ an atom)  space group  E (eV)         gap (eV)  moments (μB)
filling 1  32     30.688               Cmc2_1       -125886.57301  1.417     Re -0.00,+0.00,-0.00,+0.00
The search's lowest state had opposed moments, which were turned parallel for this relaxation. The state that goes on has next to none, so it may lie above one that keeps them.

The lowest order after its own relaxation in r²SCAN+U+D4, polymorph S8
state         atoms  volume (Å³ an atom)  space group  E (eV)         gap (eV)  moments (μB)
lowest order  32     30.688               Cmc2_1       -125886.57301  1.417     Re -0.00,+0.00,-0.00,+0.00

Our DFT code, high-frequency dielectric tensor by linear response in HSE06, polymorph S8, and the hybrid's share of exact exchange
  3.731    0.000   -0.000
  0.000    3.569    0.000
 -0.000    0.000    3.669
3 / trace = 3 / 10.969 = 0.274
Our DFT code warned that the k-mesh looks too coarse for this response.

On the structure relaxed in r2SCAN+EpsX+D4, polymorph S8 (32 atoms, Cmc2_1, 30.24 Å³ an atom). The gaps are between the points of a coarse k-mesh, and so are upper limits
method and order              E (eV)         gap (eV)  net moment (μB)  moments (μB)
r2SCAN+EpsX+D4, lowest order  -125881.75413  2.838     0.0              Re -0.00,+0.00,-0.00,+0.00
HSE06+D4, lowest order        -125685.11198  1.855     0.0              Re -0.00,+0.00,-0.00,+0.00

Our DFT code, polymorph S8: the final runs once more, on the same structure and k-mesh, started with large moments
method          seeded Σ|m| (μB)  largest site moment (μB)  net moment (μB)  gap (eV)  E (eV)        above the earlier run (meV a cell)
r2SCAN+EpsX+D4  12.0              0.00                      0.00             2.838     -125881.7541  0
HSE06+D4        12.0              0.00                      0.00             1.855     -125685.1120  0

### Limits

An order is the lowest only among the collinear ones that were tried, and on the one state of the open shells that they started from. Any temperature is for classical spins with fitted couplings. For an open f shell that isn't half filled, those leave out the shell's large anisotropy, and the temperature is no prediction.

## Charges and bonding of Cs3ReS3F in polymorph S8

It is one ordered structure, in space group Cmc21.

Bader's analysis divides space at the surfaces across which the electron density has no gradient, so that each nucleus has a basin. The basins were found in the density of all electrons, rebuilt from the projector-augmented waves, with the weights of Yu and Trinkle in critic2. The smooth valence density was then added up in them, since a grid can't resolve the cusps at the nuclei.

The cell has 32 atoms, and these vectors in Å, which fix the axes x, y and z and all fractional coordinates: a₁ = (-7.9114, 0.0000, 0.0000); a₂ = (-3.9557, 7.6578, 0.0000); a₃ = (0.0000, 0.0000, -15.8410). The density is that of r²SCAN+rVV10 in VASP at 600 eV, on a 3×2×1 mesh of k-points, and is tabulated on a grid of 120×128×240 points.

```
       N       E                     dE             d eps       ncg     rms          rms(c)
DAV:   1    -0.684101129391E+03   -0.68410E+03   -0.88433E+00  1560   0.106E+01    0.358E+01
DAV:   2    -0.683987420879E+03    0.11371E+00   -0.73944E-01  1936   0.463E+00    0.303E+01
DAV:   3    -0.684357244346E+03   -0.36982E+00   -0.10238E+00  1608   0.377E+00    0.961E+00
DAV:   4    -0.684060312348E+03    0.29693E+00   -0.86808E-01  1664   0.374E+00    0.554E+00
DAV:   5    -0.683956496157E+03    0.10382E+00   -0.20081E-01  1648   0.179E+00    0.248E+00
DAV:   6    -0.683958666619E+03   -0.21705E-02   -0.44243E-02  1880   0.841E-01    0.182E+00
DAV:   7    -0.683958935981E+03   -0.26936E-03   -0.36102E-03  1824   0.193E-01    0.455E-01
DAV:   8    -0.683958978078E+03   -0.42098E-04   -0.46230E-04  1912   0.939E-02    0.310E-01
DAV:   9    -0.683958947077E+03    0.31001E-04   -0.85114E-05  1520   0.334E-02    0.161E-01
DAV:  10    -0.683958940413E+03    0.66638E-05   -0.48380E-05  1312   0.331E-02
   1 F= -.68395894E+03 E0= -.68395894E+03  d E =-.647202E-47
```

This is critic2's table, with the atoms in order of atomic number. Volumes are in bohr³, each of 0.14818 Å³. The last column has the valence electrons in each basin, and the columns cp, ncp and mult, which label the sites, aren't used. Nor are Pop and Lap, the sums of the whole density and its Laplacian, which the cusps spoil.

```
* Integrated atomic properties
# Integrable properties 1 to 4
# Id   cp   ncp   Name  Z   mult     Volume            Pop             Lap          electrons
  1    1    1      F    9   --   1.15798769E+02  9.85096493E+00 -2.06589191E-01  7.88054572E+00
  2    2    1      F    9   --   1.15788275E+02  9.87750144E+00  7.23294262E-02  7.88056269E+00
  3    3    1      F    9   --   1.15797322E+02  9.85096102E+00 -2.05442948E-01  7.88054181E+00
  4    4    1      F    9   --   1.15787566E+02  9.87750314E+00  7.25373878E-02  7.88056440E+00
  5    5    2      S    16  --   2.11927891E+02  1.72414129E+01  3.98210923E+00  6.84829418E+00
  6    6    3      S    16  --   2.39161392E+02  1.66277616E+01  4.24467917E+00  6.88710959E+00
  7    7    4      S    16  --   2.18796067E+02  1.65935177E+01 -1.54037389E-01  6.88190314E+00
  8    8    2      S    16  --   2.11738468E+02  1.70230695E+01 -1.11583462E+00  6.84762372E+00
  9    9    4      S    16  --   2.18984279E+02  1.67130008E+01  6.56245014E-01  6.88254373E+00
  10   10   3      S    16  --   2.39148193E+02  1.66568150E+01  6.54294097E+00  6.88709548E+00
  11   11   4      S    16  --   2.18985109E+02  1.67130027E+01  6.47670122E-01  6.88254564E+00
  12   12   3      S    16  --   2.39148790E+02  1.66568150E+01  6.87585598E+00  6.88709549E+00
  13   13   2      S    16  --   2.11738383E+02  1.70230694E+01 -1.10863943E+00  6.84762353E+00
  14   14   4      S    16  --   2.18796055E+02  1.65935175E+01 -1.36732316E-01  6.88190285E+00
  15   15   2      S    16  --   2.11927127E+02  1.72414116E+01  3.97630932E+00  6.84829294E+00
  16   16   3      S    16  --   2.39161564E+02  1.66277616E+01  4.45920892E+00  6.88710958E+00
  17   17   5      Cs   55  --   2.35020902E+02  5.23187290E+01 -4.93145539E+00  8.17305634E+00
  18   18   6      Cs   55  --   2.32478070E+02  5.23808927E+01  8.46526488E-01  8.16940787E+00
  19   19   7      Cs   55  --   2.46370608E+02  5.21823116E+01  6.92166320E-01  8.15741697E+00
  20   20   8      Cs   55  --   2.19712472E+02  5.21654479E+01  4.73726228E+00  8.18901589E+00
  21   21   9      Cs   55  --   2.43912715E+02  5.19581931E+01 -3.59617493E+00  8.15916160E+00
  22   22   8      Cs   55  --   2.19714649E+02  5.21654494E+01  4.73812938E+00  8.18901745E+00
  23   23   10     Cs   55  --   2.32900105E+02  5.20486619E+01 -5.76258364E-01  8.16126850E+00
  24   24   9      Cs   55  --   2.43913263E+02  5.19581945E+01 -3.62026388E+00  8.15916300E+00
  25   25   10     Cs   55  --   2.32899082E+02  5.20486593E+01 -5.75369320E-01  8.16126582E+00
  26   26   6      Cs   55  --   2.32476861E+02  5.23808906E+01  8.46094965E-01  8.16940581E+00
  27   27   5      Cs   55  --   2.35020465E+02  5.23187277E+01 -4.93239183E+00  8.17305504E+00
  28   28   7      Cs   55  --   2.46369793E+02  5.21823103E+01  7.17715057E-01  8.15741566E+00
  29   29   11     Re   75  --   1.28234166E+02  7.45592660E+01 -4.95330620E+00  1.39974431E+01
  30   30   11     Re   75  --   1.28246116E+02  7.45515837E+01 -6.24145808E+00  1.39975555E+01
  31   31   11     Re   75  --   1.28244941E+02  7.45515825E+01 -6.47514503E+00  1.39975543E+01
  32   32   11     Re   75  --   1.28234323E+02  7.45592658E+01 -5.27868111E+00  1.39974430E+01
------------------------------------------------------------------------------------------------
  Sum                            6.47643378E+03  1.16549825E+03  2.18758345E-12  2.68000000E+02
```

critic2 took 11.1 s, reading the grids included, with 16 threads (Intel(R) Xeon(R) Processor @ 2.80GHz).

The basins hold 268.000 of the cell's 268 valence electrons, and fill 959.71 of its 959.71 Å³. An atom's charge is the valence count that the calculation gives it, less the electrons N in its basin. Its radius is that of a sphere of the basin's volume.

| Site | Atoms | Fractional position | Valence | N | Charge (e) | Volume (Å³) | Radius (Å) |
| --- | --- | --- | --- | --- | --- | --- | --- |
| Cs1 | 2 | 0.071 0.858 0.585 | 9 | 8.173 | +0.827 | 34.83 | 2.03 |
| Cs2 | 2 | 0.311 0.379 0.557 | 9 | 8.169 | +0.831 | 34.45 | 2.02 |
| Cs3 | 2 | 0.850 0.300 0.853 | 9 | 8.157 | +0.843 | 36.51 | 2.06 |
| Cs4 | 2 | 0.573 0.855 0.544 | 9 | 8.189 | +0.811 | 32.56 | 1.98 |
| Cs5 | 2 | 0.279 0.441 0.847 | 9 | 8.159 | +0.841 | 36.14 | 2.05 |
| Cs6 | 2 | 0.182 0.637 0.068 | 9 | 8.161 | +0.839 | 34.51 | 2.02 |
| Re | 4 | 0.415 0.875 0.784 | 15 | 13.998 | +1.002 | 19.00 | 1.66 |
| S1 | 4 | 0.472 0.634 0.717 | 6 | 6.848 | -0.848 | 31.39 | 1.96 |
| S2 | 4 | 0.321 0.879 0.916 | 6 | 6.887 | -0.887 | 35.44 | 2.04 |
| S3 | 4 | 0.231 0.108 0.711 | 6 | 6.882 | -0.882 | 32.44 | 1.98 |
| F | 4 | 0.946 0.611 0.489 | 7 | 7.881 | -0.881 | 17.16 | 1.60 |

For an error bar the charges were found again in r²SCAN with lighter settings: 500 eV, a 2×2×1 mesh, a grid of 96×108×192 points and no rVV10.

```
* Integrated atomic properties
# Integrable properties 1 to 4
# Id   cp   ncp   Name  Z   mult     Volume            Pop             Lap          electrons
  1    1    1      F    9   --   1.15560153E+02  1.00589440E+01 -3.80247768E-01  7.87935307E+00
  2    2    1      F    9   --   1.15564867E+02  9.84442361E+00 -1.49437876E-01  7.87943496E+00
  3    3    1      F    9   --   1.15546584E+02  1.00589004E+01 -4.02854203E-01  7.87930945E+00
  4    4    1      F    9   --   1.15556858E+02  9.84436450E+00 -1.71635356E-01  7.87937587E+00
  5    5    2      S    16  --   2.11913463E+02  1.61762552E+01  1.74765543E-01  6.84305040E+00
  6    6    3      S    16  --   2.38931784E+02  1.73463870E+01  1.62832521E-01  6.88190799E+00
  7    7    4      S    16  --   2.18504295E+02  1.64736521E+01  1.21152239E+00  6.87553321E+00
  8    8    2      S    16  --   2.11530790E+02  1.62730734E+01 -8.75370783E-03  6.84164789E+00
  9    9    4      S    16  --   2.18879374E+02  1.63025300E+01 -1.08916904E+00  6.87681631E+00
  10   10   3      S    16  --   2.38920131E+02  1.74810028E+01 -3.78876199E+00  6.88191700E+00
  11   11   4      S    16  --   2.18886071E+02  1.63025520E+01 -1.11978897E+00  6.87683825E+00
  12   12   3      S    16  --   2.38921384E+02  1.74810235E+01 -3.70679007E+00  6.88193776E+00
  13   13   2      S    16  --   2.11529890E+02  1.62730709E+01 -8.72803608E-03  6.84164535E+00
  14   14   4      S    16  --   2.18505472E+02  1.64736561E+01  1.25520070E+00  6.87553723E+00
  15   15   2      S    16  --   2.11905586E+02  1.61762244E+01  1.81612226E-01  6.84301969E+00
  16   16   3      S    16  --   2.38932454E+02  1.73463810E+01  1.63765397E-01  6.88190192E+00
  17   17   5      Cs   55  --   2.35056119E+02  5.21439258E+01 -3.66609628E+00  8.17132141E+00
  18   18   6      Cs   55  --   2.32618955E+02  5.91197354E+01 -1.21761825E+01  8.16868273E+00
  19   19   7      Cs   55  --   2.46428461E+02  5.16510229E+01  2.16749913E+00  8.15602143E+00
  20   20   8      Cs   55  --   2.19791492E+02  5.14490896E+01  3.54628107E+00  8.18817281E+00
  21   21   9      Cs   55  --   2.43959633E+02  5.14828896E+01 -1.62793721E-01  8.15759801E+00
  22   22   8      Cs   55  --   2.19779240E+02  5.14491247E+01  3.56306059E+00  8.18820788E+00
  23   23   10     Cs   55  --   2.33035329E+02  5.32316402E+01  1.32061072E+01  8.16040936E+00
  24   24   9      Cs   55  --   2.43961307E+02  5.14828936E+01 -1.26300318E-01  8.15760198E+00
  25   25   10     Cs   55  --   2.33029471E+02  5.32316120E+01  1.32113341E+01  8.16038119E+00
  26   26   6      Cs   55  --   2.32640020E+02  5.91197691E+01 -1.21660730E+01  8.16871642E+00
  27   27   5      Cs   55  --   2.35061759E+02  5.21439349E+01 -3.63744015E+00  8.17133059E+00
  28   28   7      Cs   55  --   2.46425491E+02  5.16510116E+01  2.11822713E+00  8.15601022E+00
  29   29   11     Re   75  --   1.28751756E+02  6.76959932E+01 -4.29125413E-01  1.20189399E+01
  30   30   11     Re   75  --   1.28777489E+02  6.71835973E+01  1.36954834E+00  1.20192199E+01
  31   31   11     Re   75  --   1.28777493E+02  6.71835982E+01  1.41526038E+00  1.20192209E+01
  32   32   11     Re   75  --   1.28750611E+02  6.76959958E+01 -5.56838207E-01  1.20189425E+01
------------------------------------------------------------------------------------------------
  Sum                            6.47643378E+03  1.14782827E+03 -2.41608955E-11  2.60000004E+02
```

critic2 took 5.2 s, reading the grids included, with 16 threads (AMD EPYC).

Then they were found with those settings in the hybrid HSE06.

```
       N       E                     dE             d eps       ncg     rms          rms(c)
DAV:   1    -0.208055275032E+03   -0.20806E+03   -0.48456E+00  1504   0.102E+01    0.327E+01
DAV:   2    -0.208058582078E+03   -0.33070E-02   -0.50309E-01  1696   0.481E+00    0.366E+01
DAV:   3    -0.208055341550E+03    0.32405E-02   -0.71895E-02  1840   0.196E+00    0.289E+01
DAV:   4    -0.208053002883E+03    0.23387E-02   -0.11612E-02  1600   0.528E-01    0.222E+01
DAV:   5    -0.208050008129E+03    0.29948E-02   -0.41281E-03  1152   0.273E-01    0.169E+01
DAV:   6    -0.208049631248E+03    0.37688E-03   -0.32046E-03  1120   0.282E-01    0.129E+01
DAV:   7    -0.208049493787E+03    0.13746E-03   -0.60285E-04   672   0.288E-01    0.970E+00
DAV:   8    -0.208049426019E+03    0.67767E-04   -0.64513E-04   624   0.314E-01    0.739E+00
DAV:   9    -0.208049473042E+03   -0.47023E-04   -0.89689E-04   720   0.261E-01    0.558E+00
DAV:  10    -0.208049526949E+03   -0.53907E-04   -0.50401E-04   624   0.308E-01    0.427E+00
DAV:  11    -0.208049580029E+03   -0.53080E-04   -0.44103E-04   624   0.233E-01    0.324E+00
DAV:  12    -0.208049629488E+03   -0.49459E-04   -0.35902E-04   624   0.268E-01    0.251E+00
DAV:  13    -0.208049674125E+03   -0.44637E-04   -0.32275E-04   624   0.203E-01    0.192E+00
DAV:  14    -0.208049709493E+03   -0.35368E-04   -0.24633E-04   624   0.220E-01
   1 F= -.20804971E+03 E0= -.20804971E+03  d E =-.267931E-25
```

```
* Integrated atomic properties
# Integrable properties 1 to 4
# Id   cp   ncp   Name  Z   mult     Volume            Pop             Lap          electrons
  1    1    1      F    9   --   1.15813898E+02  1.00695824E+01 -3.53320828E-01  7.88945681E+00
  2    2    1      F    9   --   1.15833491E+02  9.85505935E+00 -2.31030266E-01  7.88946299E+00
  3    3    1      F    9   --   1.15813963E+02  1.00695799E+01 -3.53345834E-01  7.88945700E+00
  4    4    1      F    9   --   1.15833398E+02  9.85505951E+00 -2.30927125E-01  7.88946492E+00
  5    5    2      S    16  --   2.11938408E+02  1.61781690E+01  1.86913382E-01  6.84521528E+00
  6    6    3      S    16  --   2.38954135E+02  1.73489936E+01  5.52266744E-02  6.88485148E+00
  7    7    4      S    16  --   2.18594496E+02  1.64770239E+01  1.18633055E+00  6.87907865E+00
  8    8    2      S    16  --   2.11551230E+02  1.62749683E+01 -4.59310803E-02  6.84380335E+00
  9    9    4      S    16  --   2.18980510E+02  1.63059343E+01 -1.06884010E+00  6.88038913E+00
  10   10   3      S    16  --   2.38959513E+02  1.74836319E+01 -3.85639406E+00  6.88491044E+00
  11   11   4      S    16  --   2.18980547E+02  1.63059350E+01 -1.06885370E+00  6.88039282E+00
  12   12   3      S    16  --   2.38959824E+02  1.74836309E+01 -3.85651240E+00  6.88491204E+00
  13   13   2      S    16  --   2.11551345E+02  1.62749686E+01 -4.59597252E-02  6.84380549E+00
  14   14   4      S    16  --   2.18594608E+02  1.64770250E+01  1.18634336E+00  6.87908032E+00
  15   15   2      S    16  --   2.11938598E+02  1.61781658E+01  1.86899160E-01  6.84521627E+00
  16   16   3      S    16  --   2.38954427E+02  1.73489929E+01  5.50379851E-02  6.88485323E+00
  17   17   5      Cs   55  --   2.34721769E+02  5.21404629E+01 -3.62054629E+00  8.16800887E+00
  18   18   6      Cs   55  --   2.32327041E+02  5.91158021E+01 -1.20771861E+01  8.16478631E+00
  19   19   7      Cs   55  --   2.45998255E+02  5.16475026E+01  2.29734494E+00  8.15250472E+00
  20   20   8      Cs   55  --   2.19219928E+02  5.14455009E+01  3.53248937E+00  8.18414355E+00
  21   21   9      Cs   55  --   2.43534568E+02  5.14794565E+01 -6.22636456E-02  8.15412353E+00
  22   22   8      Cs   55  --   2.19219732E+02  5.14455001E+01  3.53187508E+00  8.18414456E+00
  23   23   10     Cs   55  --   2.32789250E+02  5.32274446E+01  1.31462720E+01  8.15666151E+00
  24   24   9      Cs   55  --   2.43534375E+02  5.14794521E+01 -6.20066942E-02  8.15412815E+00
  25   25   10     Cs   55  --   2.32789345E+02  5.32274414E+01  1.31460800E+01  8.15666438E+00
  26   26   6      Cs   55  --   2.32327315E+02  5.91157916E+01 -1.20773226E+01  8.16478549E+00
  27   27   5      Cs   55  --   2.34721952E+02  5.21404739E+01 -3.61991245E+00  8.16800926E+00
  28   28   7      Cs   55  --   2.45997915E+02  5.16474978E+01  2.29723420E+00  8.15250735E+00
  29   29   11     Re   75  --   1.29486553E+02  6.76884131E+01 -4.95300007E-01  1.20111560E+01
  30   30   11     Re   75  --   1.29513261E+02  6.71760302E+01  1.40637948E+00  1.20114357E+01
  31   31   11     Re   75  --   1.29513527E+02  6.71760316E+01  1.40660785E+00  1.20114376E+01
  32   32   11     Re   75  --   1.29486605E+02  6.76884099E+01 -4.95381149E-01  1.20111564E+01
------------------------------------------------------------------------------------------------
  Sum                            6.47643378E+03  1.14782793E+03 -3.03096437E-11  2.60000004E+02
```

The error bar is the root of the sum of the squares of the two changes in each element's mean. It covers the settings and the choice between these two functionals, and not the choice of how to divide space.

| Element | First run (e) | Lighter settings (e) | HSE06 (e) | ± |
| --- | --- | --- | --- | --- |
| Cs | +0.832 | +0.833 | +0.837 | 0.004 |
| Re | +1.002 | +0.981 | +0.989 | 0.023 |
| S | -0.872 | -0.867 | -0.870 | 0.006 |
| F | -0.881 | -0.879 | -0.889 | 0.010 |

Hirshfeld's rule divides space otherwise. It shares the density at each point among the atoms in proportion to their free, neutral densities, and usually gives smaller charges. Here it was applied to the smooth valence density of the first run.

```
* Integrated atomic properties
# Integrable properties 1 to 4
# Id   cp   ncp   Name  Z   mult     Volume            Pop             Lap          electrons
  1    1    1      F    9   --   7.52903794E+01  9.40093294E+00 -1.81914611E+00  7.43009438E+00
  2    2    1      F    9   --   7.52904104E+01  9.42745331E+00 -1.82018406E+00  7.43009519E+00
  3    3    1      F    9   --   7.52903793E+01  9.40093294E+00 -1.81914612E+00  7.43009438E+00
  4    4    1      F    9   --   7.52904103E+01  9.42745331E+00 -1.82018402E+00  7.43009518E+00
  5    5    2      S    16  --   1.58721162E+02  1.65827991E+01 -8.00924559E-01  6.19368902E+00
  6    6    3      S    16  --   1.69844571E+02  1.59353709E+01 -8.52924469E-01  6.19849720E+00
  7    7    4      S    16  --   1.62110091E+02  1.59213335E+01 -8.26814479E-01  6.21377440E+00
  8    8    2      S    16  --   1.58721153E+02  1.63651253E+01 -8.01656148E-01  6.19368888E+00
  9    9    4      S    16  --   1.62110118E+02  1.60401742E+01 -8.26138624E-01  6.21377158E+00
  10   10   3      S    16  --   1.69844547E+02  1.59644388E+01 -8.54630651E-01  6.19849724E+00
  11   11   4      S    16  --   1.62110121E+02  1.60401742E+01 -8.26138609E-01  6.21377159E+00
  12   12   3      S    16  --   1.69844447E+02  1.59644419E+01 -8.54620666E-01  6.19850013E+00
  13   13   2      S    16  --   1.58721155E+02  1.63651253E+01 -8.01656124E-01  6.19368889E+00
  14   14   4      S    16  --   1.62110092E+02  1.59213335E+01 -8.26814477E-01  6.21377440E+00
  15   15   2      S    16  --   1.58721162E+02  1.65827991E+01 -8.00924558E-01  6.19368902E+00
  16   16   3      S    16  --   1.69844581E+02  1.59353708E+01 -8.52924701E-01  6.19849711E+00
  17   17   5      Cs   55  --   2.93619978E+02  5.28496522E+01  1.33701643E+00  8.69838096E+00
  18   18   6      Cs   55  --   2.90357763E+02  5.29377719E+01  1.49925136E+00  8.72153398E+00
  19   19   7      Cs   55  --   3.08319834E+02  5.27375053E+01  1.44490337E+00  8.70682962E+00
  20   20   8      Cs   55  --   2.73499167E+02  5.27347306E+01  1.53904769E+00  8.75194490E+00
  21   21   9      Cs   55  --   3.05061415E+02  5.25100343E+01  1.43000857E+00  8.70520331E+00
  22   22   8      Cs   55  --   2.73499226E+02  5.27347314E+01  1.53904960E+00  8.75194566E+00
  23   23   10     Cs   55  --   2.91133687E+02  5.25832540E+01  1.37979826E+00  8.69108219E+00
  24   24   9      Cs   55  --   3.05061463E+02  5.25100346E+01  1.43000930E+00  8.70520361E+00
  25   25   10     Cs   55  --   2.91133769E+02  5.25832547E+01  1.37979995E+00  8.69108284E+00
  26   26   6      Cs   55  --   2.90357820E+02  5.29377726E+01  1.49925314E+00  8.72153464E+00
  27   27   5      Cs   55  --   2.93619922E+02  5.28496518E+01  1.33701543E+00  8.69838056E+00
  28   28   7      Cs   55  --   3.08319893E+02  5.27375057E+01  1.44490433E+00  8.70683001E+00
  29   29   11     Re   75  --   1.72146294E+02  7.53831714E+01 -1.38354399E-02  1.48264576E+01
  30   30   11     Re   75  --   1.72146270E+02  7.53753770E+01 -1.37737855E-02  1.48264588E+01
  31   31   11     Re   75  --   1.72146228E+02  7.53753741E+01 -1.37834519E-02  1.48264560E+01
  32   32   11     Re   75  --   1.72146273E+02  7.53831710E+01 -1.38363716E-02  1.48264572E+01
------------------------------------------------------------------------------------------------
  Sum                            6.47643378E+03  1.16549825E+03  9.21447380E-11  2.68000000E+02
```

critic2 took 42.3 s, reading the grids included, with 16 threads (Intel(R) Xeon(R) Processor @ 2.80GHz).

| Element | Valence | Mean N | Hirshfeld charge (e) | Bader charge (e) |
| --- | --- | --- | --- | --- |
| Cs | 9 | 8.712 | +0.288 | +0.832 |
| Re | 15 | 14.826 | +0.174 | +1.002 |
| S | 6 | 6.202 | -0.202 | -0.872 |
| F | 7 | 7.430 | -0.430 | -0.881 |

The nominal charges are oxidation states that were assumed with the composition, and not calculated, so they need not be this structure's. Against them the mean Bader charges are Cs +0.83 for +1 (83%), Re +1.00 for +4 (25%), S -0.87 for -2 (44%) and F -0.88 for -1 (88%).

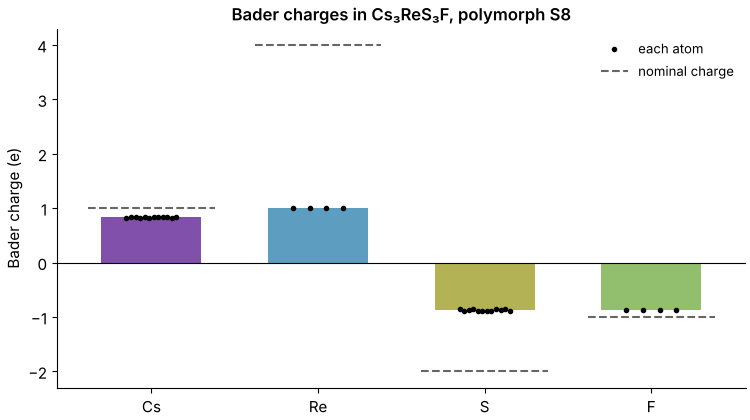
The Bader charge of each atom (dots) and each element's mean (bars), with the assumed nominal charges (dashed).

Neighbours are pairs with no third atom in the sphere that they span, and within 1.2 times either atom's nearest distance, with each distance scaled by the two covalent radii. A contact with under a fifth of the density of the densest one between the same elements is left out, as is one whose line dips twice. Along each pair's straight line the density of all electrons was interpolated, and its least value found. That lies close to the bond critical point of an unbent bond. It is low where closed shells touch, and higher where electrons are shared. Its place divides the distance into two radii.

| Pair | Distance (Å) | In the cell | Least density (e/Å³) | First radius (Å) | Second radius (Å) |
| --- | --- | --- | --- | --- | --- |
| Re–Re | 2.338 | 2 | 0.958 | 1.17 | 1.17 |
| Re–S1 | 2.192 | 4 | 0.965 | 1.12 | 1.07 |
| Re–S3 | 2.203 | 4 | 0.945 | 1.12 | 1.08 |
| Re–S2 | 2.203 | 4 | 0.943 | 1.12 | 1.08 |
| Cs2–F | 2.863 | 4 | 0.139 | 1.57 | 1.29 |
| Cs4–F | 2.867 | 4 | 0.138 | 1.58 | 1.28 |
| Cs3–F | 2.994 | 4 | 0.107 | 1.68 | 1.32 |
| Cs5–F | 3.021 | 4 | 0.102 | 1.69 | 1.33 |
| Cs6–F | 3.023 | 4 | 0.102 | 1.66 | 1.36 |
| Cs1–F | 3.124 | 4 | 0.084 | 1.72 | 1.41 |
| Cs5–S1 | 3.420 | 4 | 0.095 | 1.74 | 1.68 |
| Cs4–S2 | 3.452 | 4 | 0.091 | 1.73 | 1.73 |
| Cs3–S3 | 3.511 | 4 | 0.081 | 1.79 | 1.72 |
| Cs2–S2 | 3.540 | 4 | 0.078 | 1.77 | 1.77 |
| Cs1–S1 | 3.544 | 4 | 0.077 | 1.77 | 1.77 |
| Cs6–S1 | 3.550 | 4 | 0.075 | 1.77 | 1.77 |
| Cs1–S3 | 3.572 | 4 | 0.075 | 1.79 | 1.79 |
| Cs1–Cs2 | 3.696 | 2 | 0.058 | 1.85 | 1.85 |
| Cs4–Cs6 | 3.781 | 2 | 0.047 | 1.89 | 1.89 |
| Cs5–Cs6 | 3.804 | 2 | 0.046 | 1.90 | 1.90 |
| Cs4–Cs5 | 3.854 | 2 | 0.043 | 1.93 | 1.93 |
| Cs1–Cs3 | 3.866 | 2 | 0.041 | 1.93 | 1.93 |
| Cs1–Cs6 | 3.876 | 2 | 0.042 | 1.94 | 1.94 |
| Cs2–Cs6 | 3.961 | 4 | 0.034 | 1.98 | 1.98 |
| Cs1–Cs4 | 4.007 | 4 | 0.031 | 2.00 | 2.00 |
| Cs2–Cs4 | 4.021 | 2 | 0.031 | 2.01 | 2.01 |
| Cs2–Cs3 | 4.067 | 2 | 0.029 | 2.03 | 2.03 |
| Cs3–Cs5 | 4.101 | 4 | 0.026 | 2.05 | 2.05 |
| Cs3–Cs6 | 4.534 | 2 | 0.014 | 2.27 | 2.27 |

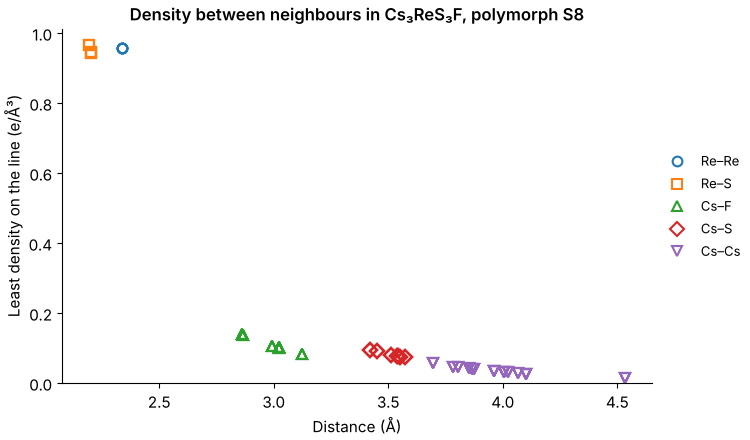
The least electron density on the straight line between each pair of neighbours, against their distance.

This is the density in e/Å³ along the densest contact of each pair of elements, against the share of the way from the first atom to the second.

| Share | Re–Re, 2.34 Å | Re–S, 2.19 Å | Cs–F, 2.86 Å | Cs–S, 3.42 Å | Cs–Cs, 3.70 Å |
| --- | --- | --- | --- | --- | --- |
| 0.15 | 45.2 | 60.5 | 21.1 | 9.75 | 6.71 |
| 0.20 | 13.9 | 17.7 | 5.72 | 2.64 | 2.03 |
| 0.25 | 6.53 | 8.12 | 2.23 | 1.31 | 1.05 |
| 0.30 | 3.39 | 4.19 | 1.28 | 0.738 | 0.558 |
| 0.35 | 1.93 | 2.28 | 0.785 | 0.396 | 0.277 |
| 0.40 | 1.29 | 1.41 | 0.468 | 0.21 | 0.136 |
| 0.45 | 1.03 | 1.07 | 0.276 | 0.122 | 0.0741 |
| 0.50 | 0.958 | 0.968 | 0.174 | 0.0947 | 0.0575 |
| 0.55 | 1.03 | 0.997 | 0.139 | 0.109 | 0.0757 |
| 0.60 | 1.29 | 1.1 | 0.165 | 0.165 | 0.139 |
| 0.65 | 1.93 | 1.25 | 0.267 | 0.275 | 0.282 |
| 0.70 | 3.39 | 1.4 | 0.508 | 0.47 | 0.563 |
| 0.75 | 6.53 | 1.64 | 1.07 | 0.769 | 1.06 |
| 0.80 | 13.9 | 2.97 | 2.35 | 1.14 | 2.03 |
| 0.85 | 45.2 | 11.3 | 5.13 | 1.71 | 6.71 |

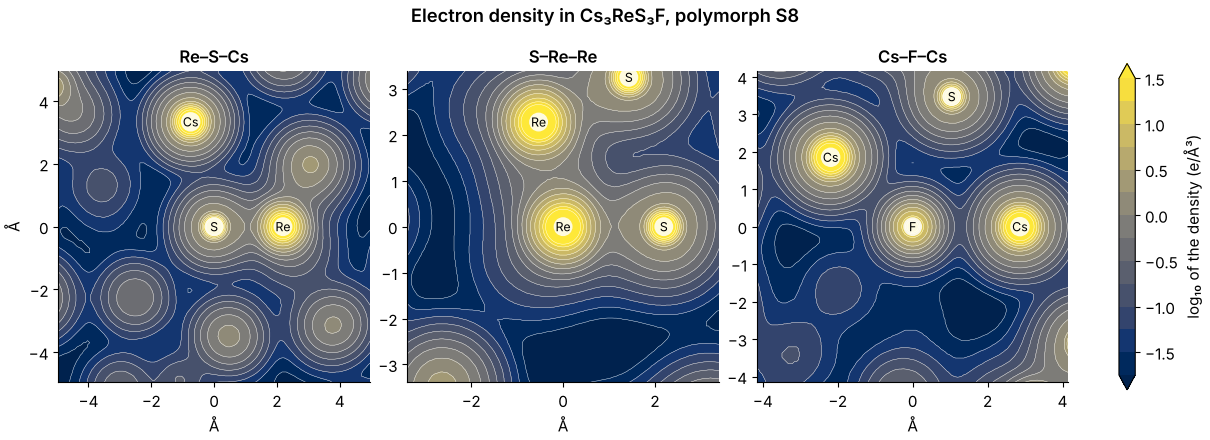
The density of all electrons in planes through Re–S–Cs, S–Re–Re and Cs–F–Cs, with contours a quarter of a decade apart. Atoms within 0.35 Å of a plane are labelled.

The electron localisation function, ELF, is near 1 where electrons pair, 0.5 in a uniform gas, and near 0 between closed shells. It was found from the smooth valence orbitals on a grid of 48×54×96 points, so it is only qualitative near a nucleus, and means nothing inside the cores. These are its values along the same lines.

| Share | Re–Re | Re–S | Cs–F | Cs–S | Cs–Cs |
| --- | --- | --- | --- | --- | --- |
| 0.25 | 0.70 | 0.76 | 0.88 | 0.90 | 0.91 |
| 0.30 | 0.55 | 0.63 | 0.90 | 0.88 | 0.87 |
| 0.35 | 0.42 | 0.45 | 0.87 | 0.79 | 0.77 |
| 0.40 | 0.39 | 0.34 | 0.78 | 0.49 | 0.42 |
| 0.45 | 0.42 | 0.37 | 0.50 | 0.14 | 0.07 |
| 0.50 | 0.44 | 0.52 | 0.15 | 0.06 | 0.03 |
| 0.55 | 0.42 | 0.68 | 0.05 | 0.15 | 0.08 |
| 0.60 | 0.39 | 0.78 | 0.10 | 0.51 | 0.45 |
| 0.65 | 0.42 | 0.81 | 0.34 | 0.77 | 0.78 |
| 0.70 | 0.55 | 0.78 | 0.64 | 0.86 | 0.88 |
| 0.75 | 0.70 | 0.68 | 0.79 | 0.88 | 0.91 |

| Pair | Mean ELF where the density is least |
| --- | --- |
| Re–Re | 0.44 |
| Re–S | 0.55 |
| Cs–F | 0.04 |
| Cs–S | 0.06 |
| Cs–Cs | 0.02 |

Its maxima above 0.6 that lie over 0.45 Å from every nucleus mark bonding pairs, lone pairs, or the closed outer shell of an anion or a cation. One this close to a heavy atom can lie inside its core. In a void with almost no density the function is unreliable. Those over 0.5 Å beyond the nearest atom's covalent radius aren't listed. This is the highest beside each site.

| Nearest site | ELF | Fractional position | Distance (Å) | Next nearest | Its distance (Å) |
| --- | --- | --- | --- | --- | --- |
| Cs2 | 0.92 | 0.708 0.593 0.000 | 0.93 | F | 2.49 |
| Cs4 | 0.92 | 0.417 0.167 0.990 | 0.88 | F | 2.62 |
| Cs3 | 0.91 | 0.208 0.593 0.375 | 0.89 | F | 2.64 |
| S1 | 0.91 | 0.583 0.556 0.698 | 0.88 | Cs6 | 2.76 |
| S2 | 0.91 | 0.271 0.111 0.458 | 0.86 | Cs4 | 2.76 |
| Cs6 | 0.91 | 0.812 0.370 0.510 | 0.92 | F | 2.72 |
| Cs5 | 0.91 | 0.729 0.556 0.292 | 0.89 | S1 | 2.91 |
| S3 | 0.91 | 0.729 0.815 0.198 | 0.88 | Re | 2.75 |
| Cs1 | 0.91 | 0.125 0.741 0.583 | 0.90 | F | 2.64 |
| F | 0.84 | 0.583 0.426 0.969 | 0.55 | Cs2 | 2.61 |

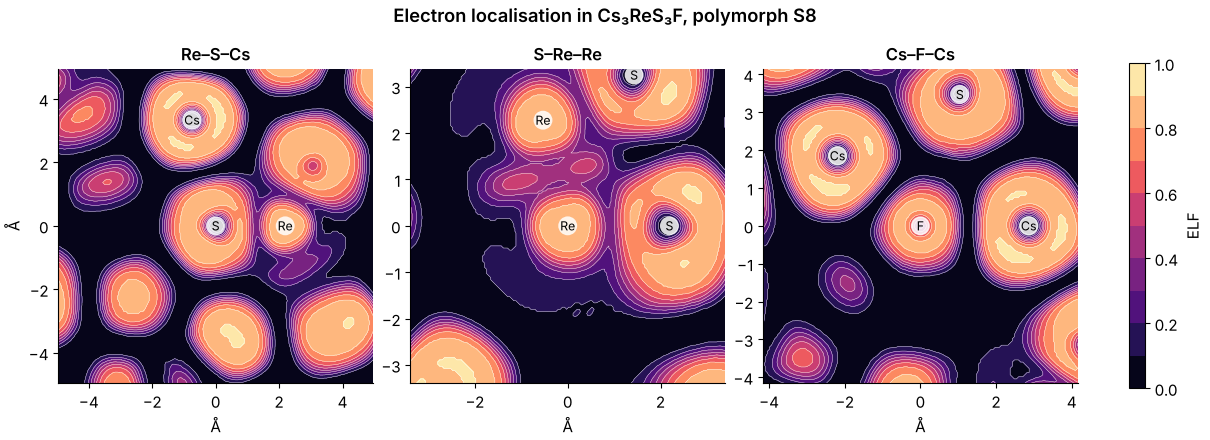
The electron localisation function of the valence electrons in planes through Re–S–Cs, S–Re–Re and Cs–F–Cs. Atoms within 0.35 Å of a plane are labelled, and values inside their cores mean nothing. Any specks or ragged edges where the density is low are numerical noise.

VASP averages an electron's electrostatic energy in the smooth density over a small sphere round each nucleus. Between atoms of one element, a lower energy tends to bind the core electrons more tightly. It isn't a core level, which also feels exchange and correlation, and the true shape of the atom's own shells inside its sphere. So calculated core levels can split by more or less. These are VASP's values in eV, with the atoms in order of atomic number.

```
 average (electrostatic) potential at core
       1-117.5473       2-117.5473       3-117.5473       4-117.5473       5-140.7026
       6-140.6057       7-140.6876       8-140.7026       9-140.6876      10-140.6058
      11-140.6876      12-140.6058      13-140.7026      14-140.6876      15-140.7026
      16-140.6057      17 -75.2332      18 -74.8623      19 -74.7830      20 -74.5631
      21 -74.8520      22 -74.5631      23 -75.3233      24 -74.8520      25 -75.3233
      26 -74.8623      27 -75.2332      28 -74.7830      29-101.5681      30-101.5681
      31-101.5681      32-101.5681
```

| Site | Energy at the core (eV) | Below the element's mean (eV) | Madelung potential of the Bader charges (V) | Of the nominal charges (V) |
| --- | --- | --- | --- | --- |
| Cs1 | -75.233 | +0.30 | -5.68 | -8.58 |
| Cs2 | -74.862 | -0.07 | -6.41 | -10.27 |
| Cs3 | -74.783 | -0.15 | -6.32 | -8.37 |
| Cs4 | -74.563 | -0.37 | -6.04 | -7.86 |
| Cs5 | -74.852 | -0.08 | -6.25 | -8.30 |
| Cs6 | -75.323 | +0.39 | -6.21 | -10.63 |
| Re | -101.568 | 0.00 | -9.28 | -25.54 |
| S1 | -140.703 | +0.04 | +6.79 | +19.20 |
| S2 | -140.606 | -0.06 | +7.03 | +19.60 |
| S3 | -140.688 | +0.02 | +7.23 | +19.30 |
| F | -117.547 | 0.00 | +7.61 | +7.40 |

The Madelung potentials are Ewald sums over point charges at the other nuclei. A higher one binds electrons more tightly, but it leaves out the atom's own charge and the shapes of its neighbours, so it need not follow small shifts. Their energy, E = ½ Σ qV, is -3.11 eV per atom with the Bader charges and -15.80 with the nominal ones.

## Thermal expansion and heat capacity of polymorph S8

The phonons here are calculated in the learned interatomic potential that was used for the structure search.

A harmonic crystal doesn't expand. A real one does because its frequencies change with strain, so that straining it can lower the phonons' free energy at the cost of some elastic energy. Two routes are taken. The first expands to first order about the static structure, which gives every direction. The second finds the least of the free energy over several volumes, which also gives the bulk modulus against temperature, but it keeps the static shape of the cell at each volume. Neither includes the change of frequency that the phonons' own amplitudes bring.

### Polymorph S8

The structure (Cmc2_1, 32 atoms) was taken from DFT and relaxed again in the learned potential, since phonons need a structure at rest in the forces that are used. Its volume went from 29.991 to 29.571 Å³ per atom, a change of −1.4%, and the furthest that an atom moved within the cell was 0.075 Å. The conventional cell is then a = 7.877, b = 15.289 and c = 15.715 Å, with α = 90.0°, β = 90.0° and γ = 90.0°.

The force constants come from moving each of the 32 atoms of the primitive cell by ±0.02 Å along three axes, in a supercell of 1536 atoms whose shortest repeat is 38.3 Å. On a mesh of 10×10×4 wave vectors, which avoids Γ, the frequencies reach 13.82 THz and average 4.49 THz. The lowest is 0.14 THz, so none is imaginary.

The mesh's modes are spread as follows, per atom of the crystal. Each mode is divided among the elements by their shares of its kinetic energy.

| Frequency (THz) | All | F | S | Cs | Re |
| --- | --- | --- | --- | --- | --- |
| 0.00 to 0.46 | 0.0102 | 0.0003 | 0.0014 | 0.0059 | 0.0026 |
| 0.46 to 0.92 | 0.1561 | 0.0021 | 0.0169 | 0.1107 | 0.0265 |
| 0.92 to 1.38 | 0.2459 | 0.0033 | 0.0191 | 0.1943 | 0.0292 |
| 1.38 to 1.84 | 0.3269 | 0.0046 | 0.0261 | 0.2575 | 0.0386 |
| 1.84 to 2.30 | 0.3859 | 0.0051 | 0.0356 | 0.2992 | 0.0461 |
| 2.30 to 2.76 | 0.1927 | 0.0019 | 0.0268 | 0.1401 | 0.0238 |
| 2.76 to 3.23 | 0.1198 | 0.0014 | 0.0272 | 0.0656 | 0.0257 |
| 3.23 to 3.69 | 0.1522 | 0.0321 | 0.0988 | 0.0191 | 0.0022 |
| 3.69 to 4.15 | 0.0786 | 0.0374 | 0.0339 | 0.0062 | 0.0011 |
| 4.15 to 4.61 | 0.1941 | 0.0959 | 0.0851 | 0.0100 | 0.0030 |
| 4.61 to 5.07 | 0.1270 | 0.0528 | 0.0599 | 0.0042 | 0.0101 |
| 5.07 to 5.53 | 0.3063 | 0.0209 | 0.2470 | 0.0043 | 0.0341 |
| 5.53 to 5.99 | 0.1880 | 0.0473 | 0.1202 | 0.0047 | 0.0158 |
| 5.99 to 6.45 | 0.0639 | 0.0561 | 0.0049 | 0.0025 | 0.0004 |
| 6.45 to 6.91 | 0.0150 | 0.0134 | 0.0009 | 0.0006 | 0.0001 |
| 7.37 to 7.83 | 0.0625 | 0.0000 | 0.0039 | 0.0000 | 0.0585 |
| 12.44 to 12.90 | 0.1166 | 0.0001 | 0.0927 | 0.0000 | 0.0238 |
| 12.90 to 13.36 | 0.1456 | 0.0002 | 0.1230 | 0.0000 | 0.0224 |
| 13.36 to 13.82 | 0.1128 | 0.0002 | 0.1016 | 0.0001 | 0.0110 |

#### Heat capacity and entropy

With x = hν/kT, a mode adds k·x²eˣ/(eˣ − 1)² to the heat capacity, k[x/(eˣ − 1) − ln(1 − e⁻ˣ)] to the entropy, and hν/2 + kT ln(1 − e⁻ˣ) to the free energy. These are averaged over the mesh, and given per atom. The mean square frequency is 33.78 THz², which corresponds to a Debye temperature of (h/k)·√(5⟨ν²⟩/3) = 360 K.

| T (K) | Free energy (meV) | Energy (meV) | Entropy (k) | Cv (k) | Cv (J/(g K)) |
| --- | --- | --- | --- | --- | --- |
| 0 | 27.88 | 27.88 | 0.0000 | 0.0000 | 0.0000 |
| 30 | 27.48 | 28.70 | 0.4720 | 0.8190 | 0.0778 |
| 40 | 26.96 | 29.54 | 0.7497 | 1.1176 | 0.1062 |
| 50 | 26.19 | 30.62 | 1.0269 | 1.3686 | 0.1300 |
| 75 | 23.27 | 34.10 | 1.6757 | 1.8266 | 0.1735 |
| 100 | 19.03 | 38.37 | 2.2438 | 2.1166 | 0.2011 |
| 125 | 13.65 | 43.15 | 2.7385 | 2.3124 | 0.2197 |
| 150 | 7.27 | 48.29 | 3.1732 | 2.4528 | 0.2330 |
| 200 | −8.03 | 59.29 | 3.9063 | 2.6360 | 0.2504 |
| 250 | −26.20 | 70.90 | 4.5071 | 2.7444 | 0.2607 |
| 300 | −46.74 | 82.88 | 5.0140 | 2.8124 | 0.2672 |
| 350 | −69.31 | 95.10 | 5.4511 | 2.8572 | 0.2715 |
| 400 | −93.64 | 107.48 | 5.8347 | 2.8881 | 0.2744 |
| 450 | −119.53 | 119.98 | 6.1763 | 2.9101 | 0.2765 |
| 500 | −146.81 | 132.55 | 6.4837 | 2.9263 | 0.2780 |
| 600 | −205.06 | 157.87 | 7.0193 | 2.9480 | 0.2801 |
| 700 | −267.56 | 183.34 | 7.4749 | 2.9614 | 0.2814 |
| 800 | −333.71 | 208.90 | 7.8709 | 2.9703 | 0.2822 |
| 900 | −403.08 | 234.52 | 8.2211 | 2.9764 | 0.2828 |
| 1000 | −475.30 | 260.19 | 8.5350 | 2.9808 | 0.2832 |

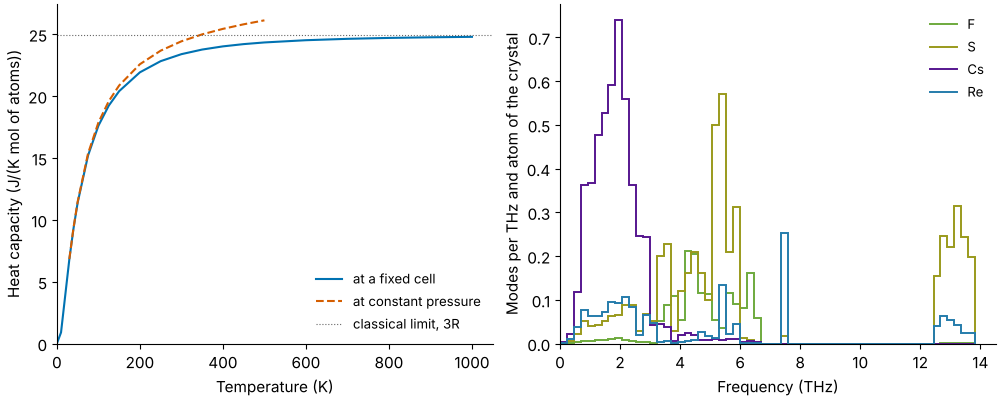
The lattice's heat capacity in S8 (left), and the density of the phonons from which it comes, divided among the elements by their shares of each mode's kinetic energy (right). The curve at constant pressure ends before the strain from warming passes 1.7% in the mean or 3% in one direction.

#### Stiffness

The cell was strained by ±0.6% in each of the six Voigt directions, with shears as engineering strains, and its atoms were relaxed each time. x, y and z are the Cartesian axes in which the conventional cell's unit vectors are a = (−1.000, 0.000, 0.000), b = (0.000, 1.000, 0.000), c = (0.000, 0.000, −1.000). Stresses are in GPa, and positive in tension.

| Strain | xx | yy | zz | yz | xz | xy | Energy (meV/atom) | Largest shift (Å) |
| --- | --- | --- | --- | --- | --- | --- | --- | --- |
| +xx | 0.235 | 0.060 | 0.085 | 0.000 | 0.000 | 0.000 | 0.131 | 0.019 |
| −xx | −0.244 | −0.064 | −0.091 | 0.000 | 0.000 | 0.000 | 0.134 | 0.018 |
| +yy | 0.059 | 0.198 | 0.110 | 0.000 | 0.000 | 0.000 | 0.113 | 0.013 |
| −yy | −0.064 | −0.209 | −0.115 | 0.000 | 0.000 | 0.000 | 0.116 | 0.011 |
| +zz | 0.084 | 0.109 | 0.238 | 0.000 | 0.000 | 0.000 | 0.135 | 0.017 |
| −zz | −0.092 | −0.116 | −0.249 | 0.000 | 0.000 | 0.000 | 0.139 | 0.017 |
| +yz | −0.001 | −0.002 | −0.002 | 0.061 | 0.000 | 0.000 | 0.036 | 0.023 |
| −yz | −0.001 | −0.002 | −0.002 | −0.061 | 0.000 | 0.000 | 0.036 | 0.023 |
| +xz | −0.003 | −0.001 | −0.002 | 0.000 | 0.047 | 0.000 | 0.028 | 0.016 |
| −xz | −0.003 | −0.001 | −0.002 | 0.000 | −0.047 | 0.000 | 0.028 | 0.016 |
| +xy | −0.001 | −0.001 | −0.001 | 0.000 | 0.000 | 0.052 | 0.031 | 0.012 |
| −xy | −0.001 | −0.001 | −0.001 | 0.000 | 0.000 | −0.052 | 0.031 | 0.012 |

Each column of the stiffness is the difference between two such stresses over 0.012. So C₁₁ = (0.235 − (−0.244))/0.012 = 39.9 GPa. Making the matrix symmetric and giving it the relaxed structure's symmetry changes no entry by more than 0.1 GPa.

| C (GPa) | xx | yy | zz | yz | xz | xy |
| --- | --- | --- | --- | --- | --- | --- |
| xx | 39.9 | 10.3 | 14.6 | 0.0 | 0.0 | 0.0 |
| yy | 10.3 | 33.9 | 18.8 | 0.0 | 0.0 | 0.0 |
| zz | 14.6 | 18.8 | 40.5 | 0.0 | 0.0 | 0.0 |
| yz | 0.0 | 0.0 | 0.0 | 10.2 | 0.0 | 0.0 |
| xz | 0.0 | 0.0 | 0.0 | 0.0 | 7.8 | 0.0 |
| xy | 0.0 | 0.0 | 0.0 | 0.0 | 0.0 | 8.6 |

Its least eigenvalue is 7.8 GPa, so it resists every strain. Its inverse is the compliance S, and one over the sum of S's upper left nine entries is the static bulk modulus under even pressure, 22.0 GPa.

#### Grüneisen parameters

The force constants were calculated again in each of the twelve strained cells. A mode with eigenvector e and angular frequency ω then has γᵢ = −⟨e|∂D/∂εᵢ|e⟩/(2ω²) = −∂ln ω/∂εᵢ, where D is the dynamical matrix, and its volume parameter is the mean of γ along x, y and z. The optical modes at Γ are these. Each tensor is given the relaxed structure's symmetry, since a supercell can have less. Modes within 0.005 THz share their mean. No separate long-range electric term is added to the phonons, so the splitting of longitudinal from transverse optical modes is missing at Γ and rough near it.

| Mode | THz | Mostly | γ xx | γ yy | γ zz | γ volume |
| --- | --- | --- | --- | --- | --- | --- |
| 4 | 0.67 | Cs 88% | 1.44 | 9.63 | 3.06 | 4.71 |
| 5 | 0.75 | Cs 58% | 7.32 | 3.99 | 4.25 | 5.18 |
| 6 | 0.83 | Cs 64% | 3.89 | 3.73 | 4.51 | 4.04 |
| 7 | 0.84 | Cs 90% | 3.24 | 7.51 | 4.46 | 5.07 |
| 8 | 0.94 | Cs 86% | 5.00 | 3.28 | 3.27 | 3.85 |
| 9 | 1.04 | Cs 93% | −0.26 | 4.43 | 2.23 | 2.13 |
| 10 | 1.05 | Cs 86% | 0.38 | 4.16 | 2.54 | 2.36 |
| 11 | 1.15 | Cs 89% | 5.27 | 3.24 | 4.38 | 4.30 |
| 12 | 1.21 | Cs 76% | 1.52 | 2.88 | 2.66 | 2.35 |
| 13 | 1.31 | Cs 94% | 3.41 | 2.75 | 2.65 | 2.94 |
| 14 | 1.32 | Cs 95% | 2.30 | 2.95 | 3.18 | 2.81 |
| 15 | 1.37 | Cs 94% | 2.15 | 1.32 | 2.44 | 1.97 |
| 16 | 1.47 | Cs 57% | 2.41 | 1.82 | 3.51 | 2.58 |
| 17 | 1.49 | Cs 93% | 2.74 | 1.88 | 3.46 | 2.69 |
| 18 | 1.58 | Cs 50% | 2.23 | 2.23 | 1.98 | 2.15 |
| 19 | 1.66 | Cs 88% | 1.85 | 1.77 | 1.48 | 1.70 |
| 20 | 1.71 | Cs 84% | 1.12 | 2.38 | 2.09 | 1.86 |
| 21 | 1.72 | Cs 55% | 1.84 | 2.04 | 2.39 | 2.09 |
| 22 | 1.83 | Cs 73% | 1.98 | 0.58 | −0.14 | 0.80 |
| 23 | 1.85 | Cs 64% | 1.09 | 1.01 | 0.46 | 0.85 |
| 24 | 1.89 | Cs 87% | 1.93 | 2.26 | 2.16 | 2.12 |
| 25 | 1.89 | Cs 75% | 1.93 | 2.26 | 2.16 | 2.12 |
| 26 | 1.94 | Cs 94% | 2.13 | 3.66 | 2.51 | 2.77 |
| 27 | 1.95 | Cs 63% | 1.90 | 0.88 | 1.10 | 1.29 |
| 28 | 1.96 | Cs 97% | 1.98 | 3.13 | 2.17 | 2.42 |
| 29 | 2.00 | Cs 96% | 1.12 | 2.36 | 2.24 | 1.91 |
| 30 | 2.06 | Cs 73% | 1.31 | 2.17 | 1.32 | 1.60 |
| 31 | 2.08 | Cs 52% | 2.07 | 0.87 | 1.37 | 1.44 |
| 32 | 2.11 | Cs 52% | 2.26 | 1.10 | 1.72 | 1.70 |
| 33 | 2.17 | Cs 81% | 1.11 | 2.19 | 2.02 | 1.77 |
| 34 | 2.22 | Cs 92% | 0.97 | 1.93 | 1.77 | 1.55 |
| 35 | 2.25 | Cs 57% | 2.12 | 1.05 | 0.73 | 1.30 |
| 36 | 2.30 | Cs 47% | 2.11 | 1.51 | 1.50 | 1.71 |
| 37 | 2.32 | Cs 84% | 0.68 | 2.08 | 1.64 | 1.47 |
| 38 | 2.36 | Cs 92% | 0.62 | 1.50 | 2.10 | 1.41 |
| 39 | 2.54 | Cs 85% | 1.01 | 1.88 | 1.69 | 1.52 |
| 40 | 2.54 | Cs 81% | 1.01 | 1.88 | 1.69 | 1.52 |
| 41 | 2.56 | Cs 91% | 2.56 | 0.62 | 1.29 | 1.49 |
| 42 | 2.67 | Cs 77% | 2.46 | 1.55 | 1.89 | 1.97 |
| 43 | 2.79 | S 46% | 0.79 | 1.67 | 1.91 | 1.46 |
| 44 | 2.93 | Cs 74% | 1.31 | 1.59 | 1.39 | 1.43 |
| 45 | 2.93 | Cs 95% | 1.31 | 1.59 | 1.39 | 1.43 |
| 46 | 2.98 | S 39% | 0.87 | 1.47 | 2.09 | 1.47 |
| 47 | 3.42 | F 60% | 2.69 | 1.42 | 2.23 | 2.11 |
| 48 | 3.42 | S 71% | 2.69 | 1.42 | 2.23 | 2.11 |
| 49 | 3.44 | S 70% | 1.49 | 1.21 | 2.14 | 1.61 |
| 50 | 3.45 | F 85% | 4.68 | 2.35 | 2.41 | 3.14 |
| 51 | 3.55 | S 78% | 1.50 | 1.20 | 2.16 | 1.62 |
| 52 | 3.57 | S 58% | 2.41 | 1.57 | 2.18 | 2.05 |
| 53 | 4.26 | S 86% | 1.08 | 0.83 | 1.09 | 1.00 |
| 54 | 4.28 | S 65% | 2.22 | 1.08 | 1.68 | 1.66 |
| 55 | 4.28 | F 79% | 2.22 | 1.08 | 1.68 | 1.66 |
| 56 | 4.31 | F 60% | 2.47 | 1.02 | 1.21 | 1.57 |
| 57 | 4.35 | F 89% | 3.12 | 1.42 | 2.25 | 2.26 |
| 58 | 4.39 | F 55% | 2.13 | 0.69 | 1.04 | 1.28 |
| 59 | 4.54 | S 62% | 2.04 | 0.75 | 1.29 | 1.36 |
| 60 | 4.55 | S 78% | 1.44 | 0.56 | 1.25 | 1.08 |
| 61 | 4.72 | S 81% | 0.31 | 0.34 | 0.64 | 0.43 |
| 62 | 4.72 | S 81% | 0.31 | 0.34 | 0.64 | 0.43 |
| 63 | 4.92 | F 79% | 2.52 | 1.17 | 1.71 | 1.80 |
| 64 | 5.18 | S 95% | 0.62 | 0.69 | 1.21 | 0.84 |
| 65 | 5.19 | S 94% | 0.69 | 0.66 | 1.14 | 0.83 |
| 66 | 5.20 | S 89% | 1.13 | 0.53 | 0.77 | 0.81 |
| 67 | 5.25 | S 92% | 0.86 | 0.30 | 0.72 | 0.63 |
| 68 | 5.30 | F 48% | 1.68 | 0.85 | 1.13 | 1.22 |
| 69 | 5.40 | S 79% | 0.22 | 0.44 | 0.51 | 0.39 |
| 70 | 5.40 | S 78% | 0.22 | 0.44 | 0.51 | 0.39 |
| 71 | 5.48 | S 91% | 0.68 | 0.55 | 0.81 | 0.68 |
| 72 | 5.50 | S 65% | 0.42 | 0.20 | 0.15 | 0.26 |
| 73 | 5.51 | S 56% | 0.61 | 0.39 | 0.29 | 0.43 |
| 74 | 5.55 | F 90% | 1.73 | 1.71 | 1.25 | 1.56 |
| 75 | 5.56 | F 80% | 1.54 | 1.57 | 1.06 | 1.39 |
| 76 | 5.61 | S 79% | 0.88 | 0.57 | 1.00 | 0.82 |
| 77 | 5.86 | S 79% | 1.02 | 0.64 | 0.95 | 0.87 |
| 78 | 5.88 | S 82% | 0.73 | 0.53 | 0.80 | 0.69 |
| 79 | 5.88 | S 80% | 0.73 | 0.53 | 0.80 | 0.69 |
| 80 | 5.88 | S 65% | 0.73 | 0.53 | 0.80 | 0.69 |
| 81 | 6.39 | F 93% | 1.43 | 1.23 | 0.87 | 1.18 |
| 82 | 6.41 | F 92% | 1.44 | 1.28 | 0.94 | 1.22 |
| 83 | 7.56 | Re 94% | 0.19 | 0.16 | −0.01 | 0.11 |
| 84 | 7.57 | Re 93% | 0.20 | 0.16 | 0.01 | 0.13 |
| 85 | 12.53 | S 78% | 0.21 | 0.37 | 0.36 | 0.31 |
| 86 | 12.62 | S 78% | 0.16 | 0.33 | 0.41 | 0.30 |
| 87 | 12.72 | S 82% | 0.21 | 0.40 | 0.36 | 0.32 |
| 88 | 12.78 | S 81% | 0.17 | 0.38 | 0.37 | 0.31 |
| 89 | 12.93 | S 79% | 0.31 | 0.35 | 0.28 | 0.31 |
| 90 | 12.97 | S 80% | 0.30 | 0.32 | 0.27 | 0.29 |
| 91 | 13.14 | S 92% | 0.19 | 0.39 | 0.34 | 0.31 |
| 92 | 13.15 | S 93% | 0.21 | 0.38 | 0.35 | 0.31 |
| 93 | 13.20 | S 79% | 0.27 | 0.24 | 0.34 | 0.28 |
| 94 | 13.56 | S 96% | 0.20 | 0.27 | 0.39 | 0.29 |
| 95 | 13.64 | S 96% | 0.23 | 0.33 | 0.26 | 0.27 |
| 96 | 13.82 | S 81% | 0.32 | 0.31 | 0.32 | 0.32 |

Over the whole mesh, with the branches numbered by frequency at each wave vector:

| Branch | Range (THz) | Mean γ | Its standard deviation | Heat capacity at 300 K (k) | Mostly |
| --- | --- | --- | --- | --- | --- |
| 1 | 0.14 to 0.74 | 4.73 | 1.08 | 0.999 | Cs 65% |
| 2 | 0.17 to 0.80 | 3.86 | 1.24 | 0.999 | Cs 68% |
| 3 | 0.28 to 0.89 | 3.89 | 0.62 | 0.999 | Cs 69% |
| 4 | 0.53 to 0.92 | 3.68 | 0.71 | 0.999 | Cs 73% |
| 5 | 0.67 to 1.01 | 3.54 | 0.90 | 0.998 | Cs 71% |
| 6 | 0.83 to 1.04 | 3.19 | 0.95 | 0.998 | Cs 73% |
| 7 | 0.85 to 1.08 | 3.13 | 0.81 | 0.998 | Cs 78% |
| 8 | 0.98 to 1.14 | 2.55 | 0.58 | 0.998 | Cs 77% |
| 9 | 1.01 to 1.22 | 2.32 | 0.49 | 0.997 | Cs 78% |
| 10 | 1.04 to 1.29 | 2.54 | 0.53 | 0.997 | Cs 79% |
| 11 | 1.11 to 1.33 | 2.38 | 0.65 | 0.997 | Cs 79% |
| 12 | 1.17 to 1.39 | 2.31 | 0.48 | 0.996 | Cs 80% |
| 13 | 1.28 to 1.47 | 2.36 | 0.34 | 0.996 | Cs 82% |
| 14 | 1.30 to 1.49 | 2.42 | 0.35 | 0.996 | Cs 83% |
| 15 | 1.32 to 1.54 | 2.28 | 0.29 | 0.996 | Cs 80% |
| 16 | 1.35 to 1.56 | 2.22 | 0.28 | 0.995 | Cs 80% |
| 17 | 1.47 to 1.63 | 2.18 | 0.18 | 0.995 | Cs 83% |
| 18 | 1.52 to 1.66 | 2.05 | 0.14 | 0.995 | Cs 80% |
| 19 | 1.55 to 1.71 | 2.03 | 0.19 | 0.994 | Cs 77% |
| 20 | 1.60 to 1.71 | 2.00 | 0.18 | 0.994 | Cs 78% |
| 21 | 1.66 to 1.76 | 1.93 | 0.22 | 0.994 | Cs 79% |
| 22 | 1.72 to 1.83 | 1.84 | 0.29 | 0.993 | Cs 75% |
| 23 | 1.76 to 1.87 | 1.89 | 0.24 | 0.993 | Cs 79% |
| 24 | 1.78 to 1.91 | 1.96 | 0.23 | 0.993 | Cs 79% |
| 25 | 1.84 to 1.94 | 2.04 | 0.29 | 0.992 | Cs 81% |
| 26 | 1.87 to 1.98 | 1.85 | 0.27 | 0.992 | Cs 84% |
| 27 | 1.91 to 2.00 | 1.79 | 0.20 | 0.992 | Cs 82% |
| 28 | 1.92 to 2.04 | 1.69 | 0.23 | 0.992 | Cs 79% |
| 29 | 1.95 to 2.08 | 1.71 | 0.19 | 0.991 | Cs 81% |
| 30 | 1.96 to 2.10 | 1.74 | 0.20 | 0.991 | Cs 77% |
| 31 | 2.04 to 2.14 | 1.77 | 0.15 | 0.991 | Cs 80% |
| 32 | 2.05 to 2.17 | 1.83 | 0.19 | 0.991 | Cs 77% |
| 33 | 2.09 to 2.21 | 1.87 | 0.21 | 0.990 | Cs 78% |
| 34 | 2.10 to 2.24 | 1.85 | 0.18 | 0.990 | Cs 78% |
| 35 | 2.17 to 2.28 | 1.68 | 0.21 | 0.989 | Cs 69% |
| 36 | 2.19 to 2.30 | 1.63 | 0.20 | 0.989 | Cs 65% |
| 37 | 2.32 to 2.41 | 1.47 | 0.14 | 0.988 | Cs 61% |
| 38 | 2.35 to 2.44 | 1.49 | 0.08 | 0.988 | Cs 65% |
| 39 | 2.42 to 2.58 | 1.51 | 0.12 | 0.987 | Cs 74% |
| 40 | 2.44 to 2.59 | 1.58 | 0.16 | 0.987 | Cs 69% |
| 41 | 2.51 to 2.72 | 1.59 | 0.12 | 0.986 | Cs 85% |
| 42 | 2.53 to 2.73 | 1.57 | 0.14 | 0.985 | Cs 81% |
| 43 | 2.74 to 2.90 | 1.45 | 0.08 | 0.983 | Cs 77% |
| 44 | 2.76 to 2.93 | 1.58 | 0.14 | 0.983 | Cs 74% |
| 45 | 2.91 to 3.02 | 1.55 | 0.05 | 0.982 | Cs 43% |
| 46 | 2.95 to 3.10 | 1.54 | 0.05 | 0.980 | S 36% |
| 47 | 3.23 to 3.42 | 1.77 | 0.29 | 0.976 | S 66% |
| 48 | 3.29 to 3.44 | 1.64 | 0.29 | 0.976 | S 69% |
| 49 | 3.44 to 3.53 | 1.55 | 0.19 | 0.975 | S 74% |
| 50 | 3.45 to 3.53 | 1.53 | 0.29 | 0.974 | S 74% |
| 51 | 3.53 to 3.91 | 2.39 | 0.22 | 0.971 | F 67% |
| 52 | 3.57 to 3.94 | 2.33 | 0.17 | 0.970 | F 66% |
| 53 | 3.99 to 4.27 | 1.04 | 0.11 | 0.965 | S 76% |
| 54 | 4.00 to 4.28 | 1.08 | 0.12 | 0.964 | S 75% |
| 55 | 4.11 to 4.33 | 1.96 | 0.16 | 0.963 | F 78% |
| 56 | 4.12 to 4.34 | 1.96 | 0.17 | 0.962 | F 79% |
| 57 | 4.34 to 4.44 | 1.46 | 0.33 | 0.960 | F 48% |
| 58 | 4.38 to 4.51 | 1.24 | 0.31 | 0.959 | S 58% |
| 59 | 4.48 to 4.62 | 1.52 | 0.31 | 0.957 | F 50% |
| 60 | 4.50 to 4.71 | 1.57 | 0.29 | 0.956 | F 58% |
| 61 | 4.68 to 4.81 | 1.00 | 0.54 | 0.953 | S 57% |
| 62 | 4.70 to 4.86 | 0.91 | 0.55 | 0.953 | S 60% |
| 63 | 4.87 to 5.16 | 1.35 | 0.39 | 0.950 | F 52% |
| 64 | 4.89 to 5.18 | 1.24 | 0.45 | 0.948 | S 46% |
| 65 | 5.14 to 5.19 | 0.72 | 0.11 | 0.945 | S 92% |
| 66 | 5.15 to 5.22 | 0.75 | 0.11 | 0.945 | S 90% |
| 67 | 5.22 to 5.29 | 0.75 | 0.05 | 0.943 | S 91% |
| 68 | 5.23 to 5.31 | 0.81 | 0.12 | 0.943 | S 85% |
| 69 | 5.38 to 5.44 | 0.53 | 0.11 | 0.940 | S 81% |
| 70 | 5.40 to 5.45 | 0.51 | 0.10 | 0.940 | S 83% |
| 71 | 5.46 to 5.51 | 0.50 | 0.09 | 0.938 | S 77% |
| 72 | 5.47 to 5.52 | 0.47 | 0.09 | 0.938 | S 71% |
| 73 | 5.50 to 5.53 | 0.37 | 0.12 | 0.938 | S 71% |
| 74 | 5.50 to 5.58 | 0.54 | 0.31 | 0.937 | S 66% |
| 75 | 5.58 to 5.68 | 1.09 | 0.20 | 0.935 | S 51% |
| 76 | 5.59 to 5.73 | 1.01 | 0.21 | 0.934 | S 61% |
| 77 | 5.75 to 5.92 | 0.92 | 0.20 | 0.931 | S 62% |
| 78 | 5.77 to 5.94 | 0.87 | 0.18 | 0.930 | S 67% |
| 79 | 5.89 to 6.10 | 0.80 | 0.27 | 0.928 | S 62% |
| 80 | 5.89 to 6.18 | 0.87 | 0.31 | 0.927 | S 55% |
| 81 | 6.13 to 6.49 | 1.26 | 0.04 | 0.919 | F 92% |
| 82 | 6.21 to 6.64 | 1.20 | 0.06 | 0.916 | F 89% |
| 83 | 7.55 to 7.57 | 0.12 | 0.00 | 0.887 | Re 94% |
| 84 | 7.55 to 7.57 | 0.12 | 0.00 | 0.886 | Re 94% |
| 85 | 12.47 to 12.72 | 0.32 | 0.00 | 0.721 | S 79% |
| 86 | 12.50 to 12.76 | 0.32 | 0.01 | 0.719 | S 80% |
| 87 | 12.70 to 12.90 | 0.30 | 0.01 | 0.713 | S 80% |
| 88 | 12.73 to 12.97 | 0.30 | 0.00 | 0.712 | S 80% |
| 89 | 12.93 to 13.11 | 0.31 | 0.01 | 0.706 | S 80% |
| 90 | 12.96 to 13.22 | 0.30 | 0.01 | 0.703 | S 83% |
| 91 | 13.11 to 13.27 | 0.30 | 0.01 | 0.699 | S 87% |
| 92 | 13.15 to 13.34 | 0.30 | 0.01 | 0.697 | S 88% |
| 93 | 13.23 to 13.46 | 0.31 | 0.01 | 0.692 | S 89% |
| 94 | 13.34 to 13.55 | 0.30 | 0.01 | 0.689 | S 91% |
| 95 | 13.55 to 13.72 | 0.29 | 0.00 | 0.683 | S 91% |
| 96 | 13.59 to 13.82 | 0.29 | 0.01 | 0.682 | S 89% |

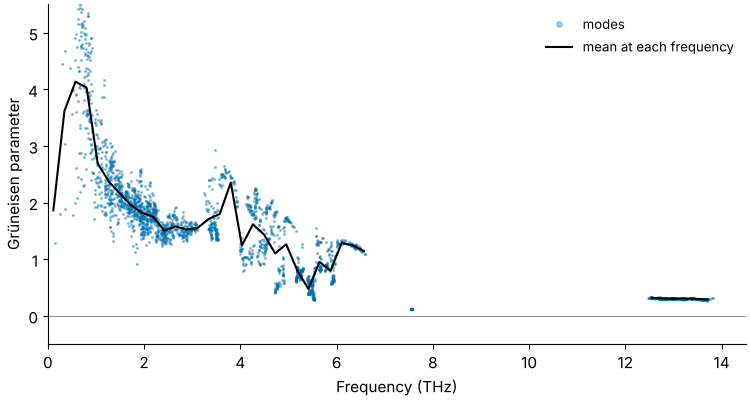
The volume Grüneisen parameters of 2,500 modes of S8 picked at random from the mesh, of which 8 lie outside the plot. A positive one softens as the crystal swells. Modes with a negative one hold 0.0% of the heat capacity at 300 K.

#### Expansion to first order

Warming at a fixed cell builds up a thermal pressure, positive in compression, whose slope with temperature is Σ c·γᵢ/V over the modes, where c is a mode's heat capacity. Letting the cell yield turns that into α = S·Σ c·γ/V. At 300 K, Cv = 2.8124 k per atom and V = 29.571 Å³ per atom, so Cv/V = 1.3131 MPa/K.

| Direction | γ, weighted by heat capacity | Thermal pressure's slope (MPa/K) | α (10⁻⁶/K) |
| --- | --- | --- | --- |
| xx | 1.602 | 2.103 | 35.36 |
| yy | 1.555 | 2.042 | 38.24 |
| zz | 1.570 | 2.061 | 20.37 |
| yz | 0.000 | 0.000 | 0.00 |
| xz | 0.000 | 0.000 | 0.00 |
| xy | 0.000 | 0.000 | 0.00 |

The first three add up to a volume coefficient of 94.0×10⁻⁶/K, and the shears are engineering strains. The tensor's principal values are 20.4, 35.4, 38.2×10⁻⁶/K. Zero-point motion alone swells the static cell by 0.63% in volume. The heat capacity at constant pressure adds T·V·α·C·α, which is 0.1249 k per atom at 300 K.

| T (K) | γ = αBV/Cv | α along a (10⁻⁶/K) | along b | along c | α volume | Volume over the static one (%) | Cp (J/(K mol of atoms)) |
| --- | --- | --- | --- | --- | --- | --- | --- |
| 30 | 2.406 | 13.42 | 21.42 | 6.96 | 41.80 | 0.689 | 6.831 |
| 40 | 2.232 | 17.70 | 25.65 | 9.55 | 52.90 | 0.737 | 9.337 |
| 50 | 2.109 | 21.11 | 28.45 | 11.65 | 61.21 | 0.794 | 11.453 |
| 75 | 1.920 | 26.85 | 32.43 | 15.12 | 74.40 | 0.965 | 15.350 |
| 100 | 1.816 | 30.04 | 34.47 | 17.01 | 81.52 | 1.161 | 17.859 |
| 125 | 1.747 | 31.89 | 35.68 | 18.13 | 85.70 | 1.370 | 19.587 |
| 150 | 1.698 | 33.05 | 36.47 | 18.84 | 88.35 | 1.588 | 20.853 |
| 200 | 1.635 | 34.33 | 37.41 | 19.67 | 91.41 | 2.038 | 22.572 |
| 250 | 1.598 | 34.99 | 37.92 | 20.11 | 93.02 | 2.500 | 23.666 |
| 300 | 1.575 | 35.36 | 38.24 | 20.37 | 93.97 | 2.968 | 24.422 |
| 350 | 1.560 | 35.60 | 38.44 | 20.54 | 94.57 | 3.439 | 24.984 |
| 400 | 1.550 | 35.75 | 38.57 | 20.65 | 94.97 | 3.913 | 25.428 |
| 450 | 1.543 | 35.86 | 38.67 | 20.73 | 95.26 | 4.389 | 25.797 |
| 500 | 1.538 | 35.94 | 38.74 | 20.79 | 95.46 | 4.865 | 26.117 |

Under 30 K the mesh is too coarse for the few modes that count. By 600 K the strain from warming has passed 1.7% in the mean or 3% in one direction, and a theory of first order gives no value.

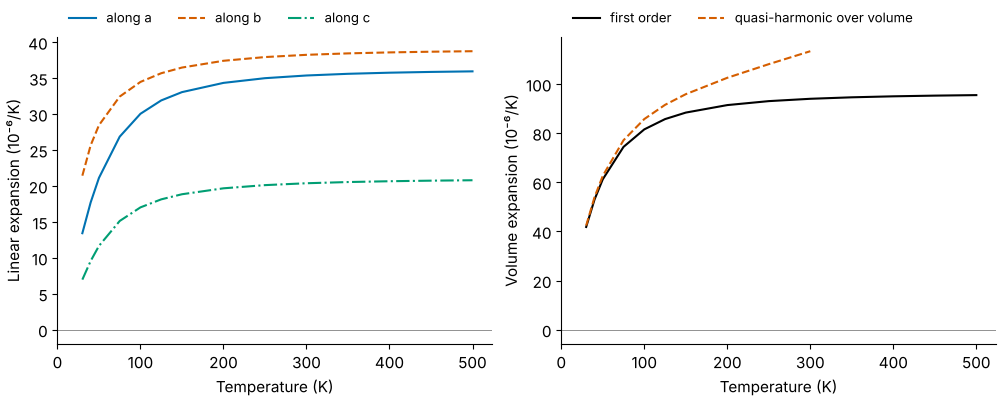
The coefficients of thermal expansion of S8, along the conventional cell's axes to first order (left) and of its volume (right). The first-order curves end before the strain from warming passes 1.7% in the mean or 3% in one direction. The quasi-harmonic curve ends where its least free energy leaves the volumes in the fit, or at 1,000 K.

#### The quasi-harmonic approximation over volume

At each of these volumes the cell's shape and the atoms were relaxed in the static potential, and the phonons were calculated again. Energies are in meV per atom, the static one being measured from the static minimum.

| Change (%) | Volume (Å³/atom) | Static energy | Static pressure (GPa) | Lowest mode (THz) | Mean (THz) | Phonons' free energy at 0 K | 300 K | 600 K | 900 K | In the fit |
| --- | --- | --- | --- | --- | --- | --- | --- | --- | --- | --- |
| −3.5 | 28.536 | 2.74 | 0.887 | 0.15 | 4.648 | 28.83 | −42.57 | −196.89 | −390.88 | yes |
| −2.0 | 28.979 | 0.86 | 0.478 | 0.15 | 4.580 | 28.41 | −44.37 | −200.42 | −396.15 | yes |
| −1.0 | 29.275 | 0.21 | 0.229 | 0.14 | 4.537 | 28.15 | −45.52 | −202.68 | −399.52 | yes |
| 0.0 | 29.571 | 0.00 | 0.000 | 0.14 | 4.495 | 27.88 | −46.74 | −205.06 | −403.08 | yes |
| 1.0 | 29.867 | 0.20 | −0.211 | 0.14 | 4.454 | 27.63 | −47.93 | −207.40 | −406.58 | yes |
| 2.0 | 30.162 | 0.77 | −0.403 | 0.13 | 4.416 | 27.40 | −49.05 | −209.59 | −409.85 | yes |
| 3.5 | 30.606 | 2.24 | −0.658 | 0.12 | 4.361 | 27.05 | −50.79 | −213.02 | −414.98 | yes |
| 5.0 | 31.049 | 4.38 | −0.880 | 0.12 | 4.316 | 26.77 | −52.02 | −215.44 | −418.59 | no |
| 7.0 | 31.641 | 8.09 | −1.124 | 0.11 | 4.252 | 26.37 | −54.37 | −220.06 | −425.51 | no |
| 9.5 | 32.380 | 13.79 | −1.336 | 0.10 | 4.189 | 25.99 | −56.51 | −224.28 | −431.82 | no |

Modes that are imaginary or under 0.1 THz are left out of the sums, and take their entropy with them. So the fit uses the longest run of volumes round the static one in which a real lowest mode keeps a third of its frequency, the share that is left out changes by under 0.05%, the cell relaxed, and the results lie on smooth curves.

The static energy is fitted by a third-order Birch–Murnaghan curve, which gives the calculated pressures within 0.01 GPa, and the phonons' free energy by a parabola, which misses it at 300 K by at most 0.029 meV per atom. Their sum F is least at the equilibrium volume. There B = V·∂²F/∂V², α = (∂s/∂V)/B with s the entropy, and Cp = Cv + T·V·B·α².

| T (K) | Volume (Å³/atom) | B (GPa) | α volume (10⁻⁶/K) | The same to first order | Cp (J/(K mol of atoms)) |
| --- | --- | --- | --- | --- | --- |
| 0 | 29.7571 | 21.4 | 0.0 | 0.0 | 0.000 |
| 50 | 29.8058 | 21.0 | 62.6 | 61.2 | 11.561 |
| 75 | 29.8580 | 20.7 | 77.1 | 74.4 | 15.457 |
| 100 | 29.9191 | 20.4 | 85.7 | 81.5 | 17.962 |
| 125 | 29.9858 | 20.1 | 91.5 | 85.7 | 19.691 |
| 150 | 30.0562 | 19.7 | 95.8 | 88.4 | 20.964 |
| 200 | 30.2058 | 19.0 | 102.5 | 91.4 | 22.709 |
| 250 | 30.3652 | 18.2 | 108.1 | 93.0 | 23.851 |
| 300 | 30.5339 | 17.5 | 113.3 | 94.0 | 24.675 |

By 350 K the least free energy has left the volumes in the fit, and no value is given.

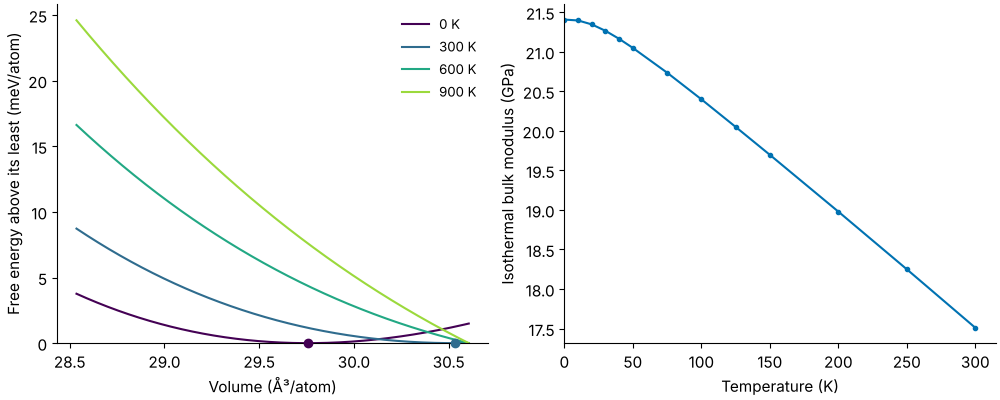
The fitted quasi-harmonic free energy of S8 against volume, each curve measured from its own lowest value, with a dot on each minimum that lies inside the range (left). The bulk modulus is the curvature at the minimum (right).

#### Error bars

The first-order calculation was repeated with a supercell of 576 atoms, a mesh of 8×8×4 and strains of ±1.0%. Its lowest mode is 0.15 THz. At 300 K the two runs give the following.

| Run | α along a (10⁻⁶/K) | along b | along c | α volume | γ = αBV/Cv | Static B (GPa) | Cp (J/(K mol of atoms)) | Entropy (J/(K mol of atoms)) |
| --- | --- | --- | --- | --- | --- | --- | --- | --- |
| Main | 35.36 | 38.24 | 20.37 | 93.97 | 1.58 | 22.01 | 24.42 | 41.69 |
| Repeated | 33.43 | 36.14 | 23.34 | 92.91 | 1.56 | 22.00 | 24.40 | 41.69 |

The fit over volume was repeated without an outer volume.

| Fit | B (GPa) | α volume (10⁻⁶/K) |
| --- | --- | --- |
| All volumes | 17.51 | 113.34 |
| Without the smallest | 17.44 | 113.54 |

The potential was tested against r²SCAN+rVV10 in a cell of 32 atoms of S8, at rest and with every atom moved at random by about 0.06 Å along each axis, one way and then the opposite way. The part of the forces that changes sign is harmonic, and the part that keeps its sign is anharmonic.

| Part | DFT's rms force (eV/Å) | The potential's over DFT's, by least squares | Rms miss |
| --- | --- | --- | --- |
| Harmonic | 0.9298 | 0.98 | 3% |
| Anharmonic | 0.1829 | 0.98 | 4% |

Scaling each set of constants to match DFT gives a further row. The expansion goes as the cubic constants over the square of the harmonic ones, γ as their plain ratio, B as the harmonic ones, and the entropy as −1.5R times their logarithm.

| Value | Source | Arithmetic | Change |
| --- | --- | --- | --- |
| Volume expansion, first order (10⁻⁶/K) | supercell, mesh and strain | 92.91 − 93.97 | −1.06 |
| Volume expansion, first order (10⁻⁶/K) | the two theories | 113.34 − 93.97 | 19.37 |
| Volume expansion, first order (10⁻⁶/K) | the potential against DFT | 93.97 × (0.98²/0.98 − 1) | −1.88 |
| Volume expansion, quasi-harmonic over volume (10⁻⁶/K) | the two theories | 93.97 − 113.34 | −19.37 |
| Volume expansion, quasi-harmonic over volume (10⁻⁶/K) | the fit's range | 113.54 − 113.34 | 0.20 |
| Volume expansion, quasi-harmonic over volume (10⁻⁶/K) | the potential against DFT | 113.34 × (0.98²/0.98 − 1) | −2.27 |
| Grüneisen parameter, αBV/Cv | supercell, mesh and strain | 1.56 − 1.58 | −0.02 |
| Grüneisen parameter, αBV/Cv | the two theories | 19.37 × 0.0168, which is BV/Cv in 10⁶ K | 0.33 |
| Grüneisen parameter, αBV/Cv | the potential against DFT | 1.58 × (0.98/0.98 − 1) | 0.00 |
| Cp (J/(K mol of atoms)) | supercell, mesh and strain | 24.40 − 24.42 | −0.02 |
| Cp (J/(K mol of atoms)) | the expansion's bar | 2 × 19.49/93.97 × 1.04, which is Cp − Cv | 0.43 |
| Vibrational entropy (J/(K mol of atoms)) | supercell, mesh and strain | 41.69 − 41.69 | 0.00 |
| Vibrational entropy (J/(K mol of atoms)) | the potential against DFT | 1.5R × ln 0.98 | −0.25 |
| Static bulk modulus (GPa) | supercell, mesh and strain | 22.00 − 22.01 | −0.01 |
| Static bulk modulus (GPa) | the potential against DFT | 22.01 × (1/0.98 − 1) | 0.45 |
| Bulk modulus, quasi-harmonic over volume (GPa) | the fit's range | 17.44 − 17.51 | −0.07 |
| Bulk modulus, quasi-harmonic over volume (GPa) | the potential against DFT | 17.51 × (1/0.98 − 1) | 0.36 |

A value's bar is the root of the sum of the squares of its changes, and at least one in the last place that is printed.

### The polymorph's values

| At 300 K | Value | Error bar | The bar covers |
| --- | --- | --- | --- |
| Volume expansion, first order (10⁻⁶/K) | 94.0 | ±19.5 | supercell, mesh and strain; the two theories; the potential against DFT |
| Volume expansion, quasi-harmonic over volume (10⁻⁶/K) | 113.3 | ±19.5 | the two theories; the fit's range; the potential against DFT |
| Grüneisen parameter, αBV/Cv | 1.58 | ±0.33 | supercell, mesh and strain; the two theories; the potential against DFT |
| Cp (J/(K mol of atoms)) | 24.42 | ±0.43 | supercell, mesh and strain; the expansion's bar |
| Vibrational entropy (J/(K mol of atoms)) | 41.69 | ±0.25 | supercell, mesh and strain; the potential against DFT |
| Static bulk modulus (GPa) | 22.0 | ±0.5 | supercell, mesh and strain; the potential against DFT |
| Bulk modulus, quasi-harmonic over volume (GPa) | 17.5 | ±0.4 | the fit's range; the potential against DFT |
| Cp (J/(g K)) | 0.279 | ±0.005 | supercell, mesh and strain; the expansion's bar |
| Debye temperature of the hot limit, from the mean square frequency (K) | 360 | not calculated | nothing |

The linear expansion of S8 at 300 K, to first order and in 10⁻⁶/K, is:

| Run | Along a | Along b | Along c | Least principal value | Middle | Greatest |
| --- | --- | --- | --- | --- | --- | --- |
| Main | 35.4 | 38.2 | 20.4 | 20.4 | 35.4 | 38.2 |
| Repeated with other settings | 33.4 | 36.1 | 23.3 | 23.3 | 33.4 | 36.1 |

As a test, six supercells were drawn from the harmonic phonons' own distribution of displacements, with zero-point motion. This is the rms force that the harmonic constants miss in them, as a share of the whole, at the first of 100, 300 and 600 K where it passes 40%. The test's supercell is smaller than the phonons', and has harmonic constants of its own. A large share need not shift an element's mean frequency much.

| T (K) | All atoms of S8 | F | S | Cs | Re |
| --- | --- | --- | --- | --- | --- |
| 300 | 24% | 46% | 24% | 38% | 16% |

No bar covers anharmonicity beyond the quasi-harmonic level or the functional's error. The test against DFT enters only as overall ratios of the forces in a fixed cell, and strains nothing, so the potential's error can be far over these bars, most of all in the bulk modulus. For F in S8 46% of the rms force isn't harmonic at 300 K, so that element's motion is rough from there. No separate long-range electric term is added to the phonons, so the splitting of longitudinal from transverse optical modes is missing at Γ and rough near it. Values above room temperature assume that the phase survives.

## Thermal conductivity of the lattice of polymorph S8

The phonons here are calculated in the learned interatomic potential that was used for the structure search.

Phonons carry heat in two ways. Each mode travels as a particle until it is scattered, which gives κ = Σ c·v·v·τ/V from its heat capacity c, group velocity v and lifetime τ. Where branches lie closer together than their widths, heat also passes between them like a wave. That second part, the coherence, comes from the terms of the Green–Kubo formula that join two different branches at one wave vector, each weighted by a Lorentzian of their difference in frequency with the sum of their widths. It is negligible in simple crystals, but its share grows with temperature, and it can dominate in large or soft cells. Both need the modes' widths, and so the cubic part of the energy.

### Polymorph S8

The structure (32 atoms in the primitive cell) is at rest in the potential, and its harmonic constants come from a supercell of 1536 atoms.

#### How anharmonic it is

Six supercells were drawn at each temperature from the harmonic phonons' own distribution of displacements, with zero-point motion and without modes under 0.3 THz. The measure is the rms of the force that the harmonic constants miss, over the rms of the whole force. The test's supercell is smaller than the phonons', and has harmonic constants of its own. Perturbation theory is taken here to be rough where that passes 0.4.

| T (K) | All atoms | F | S | Cs | Re |
| --- | --- | --- | --- | --- | --- |
| 100 | 0.146 | 0.248 | 0.145 | 0.233 | 0.129 |
| 300 | 0.235 | 0.463 | 0.240 | 0.377 | 0.156 |
| 600 | 0.363 | 0.572 | 0.369 | 0.501 | 0.250 |

#### Third-order force constants

Each atom of the primitive cell was moved by ±0.03 Å along each axis, together with each atom within 6.57 Å of it, in a supercell of 96 atoms. That took 47,808 supercells. From the force F on a third atom, Φ = −[F(+,+) − F(+,−) − F(−,+) + F(−,−)]/(4h²), where h is the step. The constants were kept for the 30,872 ordered sets of three atoms, the first in the primitive cell, that all lie within that range of one another. They should not depend on the order of the three, and averaging over the orders changed them by 0.54%. They should also sum to zero over any one atom, since moving the whole crystal costs nothing. The cut-off breaks that rule slightly, and restoring it changed them by 0.42%.

#### Widths

A mode decays into two others, or merges with one, at a rate given by the golden rule, and its width is that rate over 2π. The sum runs over a mesh of 168 wave vectors, of which 40 are distinct, with tetrahedra for the conservation of energy. Natural isotopes add a width that doesn't depend on temperature. Widths here are full widths in THz, and a lifetime is τ = 1/(2π × width). These are the optical modes at Γ. The rule fails for a mode that is wider than its frequency, and overstates the isotopes' width in a flat branch. No separate long-range electric term is added to the phonons, so the splitting of longitudinal from transverse optical modes is missing at Γ and rough near it.

| Mode | THz | Width at 100 K | 300 K | 600 K | From isotopes | Lifetime at 300 K (ps) |
| --- | --- | --- | --- | --- | --- | --- |
| 4 | 0.67 | 0.0264 | 0.0844 | 0.1699 | 0.0000 | 1.89 |
| 5 | 0.75 | 0.0145 | 0.0506 | 0.1028 | 0.0000 | 3.15 |
| 6 | 0.83 | 0.0132 | 0.0422 | 0.0850 | 0.0000 | 3.77 |
| 7 | 0.84 | 0.0232 | 0.0741 | 0.1492 | 0.0000 | 2.15 |
| 8 | 0.94 | 0.0195 | 0.0671 | 0.1362 | 0.0000 | 2.37 |
| 9 | 1.04 | 0.0287 | 0.0939 | 0.1895 | 0.0000 | 1.69 |
| 10 | 1.05 | 0.0223 | 0.0703 | 0.1413 | 0.0000 | 2.26 |
| 11 | 1.15 | 0.0253 | 0.0866 | 0.1757 | 0.0000 | 1.84 |
| 12 | 1.21 | 0.0180 | 0.0566 | 0.1137 | 0.0000 | 2.81 |
| 13 | 1.31 | 0.0307 | 0.1072 | 0.2179 | 0.0000 | 1.48 |
| 14 | 1.32 | 0.0169 | 0.0582 | 0.1182 | 0.0000 | 2.73 |
| 15 | 1.37 | 0.0249 | 0.0844 | 0.1709 | 0.0000 | 1.89 |
| 16 | 1.47 | 0.0208 | 0.0641 | 0.1285 | 0.0000 | 2.48 |
| 17 | 1.49 | 0.0225 | 0.0748 | 0.1513 | 0.0000 | 2.13 |
| 18 | 1.58 | 0.0258 | 0.0819 | 0.1647 | 0.0000 | 1.94 |
| 19 | 1.66 | 0.0167 | 0.0528 | 0.1063 | 0.0000 | 3.01 |
| 20 | 1.71 | 0.0242 | 0.0749 | 0.1504 | 0.0000 | 2.12 |
| 21 | 1.72 | 0.0261 | 0.0805 | 0.1615 | 0.0000 | 1.98 |
| 22 | 1.83 | 0.0311 | 0.0950 | 0.1903 | 0.0000 | 1.68 |
| 23 | 1.85 | 0.0308 | 0.0947 | 0.1898 | 0.0000 | 1.68 |
| 24 | 1.89 | 0.0156 | 0.0509 | 0.1027 | 0.0000 | 3.13 |
| 25 | 1.89 | 0.0256 | 0.0797 | 0.1600 | 0.0000 | 2.00 |
| 26 | 1.94 | 0.0408 | 0.1278 | 0.2568 | 0.0000 | 1.25 |
| 27 | 1.95 | 0.0178 | 0.0574 | 0.1156 | 0.0000 | 2.77 |
| 28 | 1.96 | 0.0271 | 0.0863 | 0.1738 | 0.0000 | 1.84 |
| 29 | 2.00 | 0.0306 | 0.0997 | 0.2011 | 0.0000 | 1.60 |
| 30 | 2.06 | 0.0336 | 0.1110 | 0.2244 | 0.0000 | 1.43 |
| 31 | 2.08 | 0.0308 | 0.1037 | 0.2098 | 0.0001 | 1.53 |
| 32 | 2.11 | 0.0342 | 0.1110 | 0.2239 | 0.0000 | 1.43 |
| 33 | 2.17 | 0.0338 | 0.1096 | 0.2209 | 0.0000 | 1.45 |
| 34 | 2.22 | 0.0310 | 0.1005 | 0.2027 | 0.0000 | 1.58 |
| 35 | 2.25 | 0.0300 | 0.0949 | 0.1907 | 0.0001 | 1.68 |
| 36 | 2.30 | 0.0340 | 0.1063 | 0.2135 | 0.0000 | 1.50 |
| 37 | 2.32 | 0.0358 | 0.1121 | 0.2252 | 0.0000 | 1.42 |
| 38 | 2.36 | 0.0302 | 0.0936 | 0.1879 | 0.0000 | 1.70 |
| 39 | 2.54 | 0.0370 | 0.1146 | 0.2300 | 0.0000 | 1.39 |
| 40 | 2.54 | 0.0288 | 0.0885 | 0.1775 | 0.0000 | 1.80 |
| 41 | 2.56 | 0.0382 | 0.1206 | 0.2425 | 0.0000 | 1.32 |
| 42 | 2.67 | 0.0525 | 0.1633 | 0.3278 | 0.0000 | 0.975 |
| 43 | 2.79 | 0.0550 | 0.1720 | 0.3455 | 0.0000 | 0.925 |
| 44 | 2.93 | 0.0527 | 0.1585 | 0.3171 | 0.0000 | 1.00 |
| 45 | 2.93 | 0.0483 | 0.1486 | 0.2981 | 0.0000 | 1.07 |
| 46 | 2.98 | 0.0645 | 0.2017 | 0.4053 | 0.0004 | 0.787 |
| 47 | 3.42 | 0.2229 | 0.7005 | 1.4081 | 0.0007 | 0.227 |
| 48 | 3.42 | 0.1300 | 0.4036 | 0.8102 | 0.0017 | 0.393 |
| 49 | 3.44 | 0.1244 | 0.3817 | 0.7654 | 0.0004 | 0.417 |
| 50 | 3.45 | 0.2468 | 0.7756 | 1.5587 | 0.0002 | 0.205 |
| 51 | 3.55 | 0.1122 | 0.3456 | 0.6934 | 0.0003 | 0.460 |
| 52 | 3.57 | 0.1599 | 0.4988 | 1.0019 | 0.0005 | 0.319 |
| 53 | 4.26 | 0.0824 | 0.2397 | 0.4780 | 0.0034 | 0.655 |
| 54 | 4.28 | 0.0982 | 0.2899 | 0.5792 | 0.0010 | 0.547 |
| 55 | 4.28 | 0.1203 | 0.3661 | 0.7336 | 0.0002 | 0.435 |
| 56 | 4.31 | 0.1232 | 0.3704 | 0.7414 | 0.0003 | 0.429 |
| 57 | 4.35 | 0.1258 | 0.3809 | 0.7631 | 0.0000 | 0.418 |
| 58 | 4.39 | 0.1534 | 0.4561 | 0.9118 | 0.0010 | 0.348 |
| 59 | 4.54 | 0.0960 | 0.2820 | 0.5631 | 0.0024 | 0.559 |
| 60 | 4.55 | 0.0749 | 0.2223 | 0.4442 | 0.0020 | 0.710 |
| 61 | 4.72 | 0.0586 | 0.1691 | 0.3371 | 0.0038 | 0.920 |
| 62 | 4.72 | 0.0568 | 0.1636 | 0.3259 | 0.0054 | 0.942 |
| 63 | 4.92 | 0.3588 | 1.0200 | 2.0293 | 0.0001 | 0.156 |
| 64 | 5.18 | 0.0812 | 0.2265 | 0.4500 | 0.0265 | 0.629 |
| 65 | 5.19 | 0.0694 | 0.1972 | 0.3927 | 0.0118 | 0.762 |
| 66 | 5.20 | 0.0545 | 0.1520 | 0.3017 | 0.0048 | 1.02 |
| 67 | 5.25 | 0.0461 | 0.1279 | 0.2539 | 0.0150 | 1.11 |
| 68 | 5.30 | 0.1228 | 0.3461 | 0.6878 | 0.0009 | 0.459 |
| 69 | 5.40 | 0.0272 | 0.0767 | 0.1527 | 0.0063 | 1.92 |
| 70 | 5.40 | 0.0273 | 0.0770 | 0.1532 | 0.0052 | 1.93 |
| 71 | 5.48 | 0.0542 | 0.1504 | 0.2985 | 0.0159 | 0.957 |
| 72 | 5.50 | 0.0292 | 0.0812 | 0.1613 | 0.0150 | 1.66 |
| 73 | 5.51 | 0.0403 | 0.1166 | 0.2324 | 0.0137 | 1.22 |
| 74 | 5.55 | 0.1384 | 0.4180 | 0.8370 | 0.0001 | 0.381 |
| 75 | 5.56 | 0.1460 | 0.4441 | 0.8898 | 0.0001 | 0.358 |
| 76 | 5.61 | 0.0912 | 0.2514 | 0.4987 | 0.0057 | 0.619 |
| 77 | 5.86 | 0.0931 | 0.2546 | 0.5044 | 0.0030 | 0.618 |
| 78 | 5.88 | 0.0465 | 0.1259 | 0.2492 | 0.0036 | 1.23 |
| 79 | 5.88 | 0.0563 | 0.1532 | 0.3034 | 0.0043 | 1.01 |
| 80 | 5.88 | 0.1138 | 0.3100 | 0.6139 | 0.0027 | 0.509 |
| 81 | 6.39 | 0.2288 | 0.6236 | 1.2347 | 0.0000 | 0.255 |
| 82 | 6.41 | 0.2271 | 0.6167 | 1.2206 | 0.0000 | 0.258 |
| 83 | 7.56 | 0.0060 | 0.0211 | 0.0439 | 0.0661 | 1.83 |
| 84 | 7.57 | 0.0070 | 0.0254 | 0.0531 | 0.0357 | 2.60 |
| 85 | 12.53 | 0.0071 | 0.0212 | 0.0425 | 0.0244 | 3.49 |
| 86 | 12.62 | 0.0039 | 0.0128 | 0.0260 | 0.0258 | 4.12 |
| 87 | 12.72 | 0.0070 | 0.0191 | 0.0380 | 0.0258 | 3.54 |
| 88 | 12.78 | 0.0031 | 0.0103 | 0.0209 | 0.0230 | 4.78 |
| 89 | 12.93 | 0.0025 | 0.0079 | 0.0160 | 0.0118 | 8.07 |
| 90 | 12.97 | 0.0092 | 0.0208 | 0.0401 | 0.0454 | 2.40 |
| 91 | 13.14 | 0.0024 | 0.0062 | 0.0121 | 0.0232 | 5.43 |
| 92 | 13.15 | 0.0037 | 0.0095 | 0.0186 | 0.0462 | 2.86 |
| 93 | 13.20 | 0.0096 | 0.0197 | 0.0374 | 0.0462 | 2.41 |
| 94 | 13.56 | 0.0047 | 0.0127 | 0.0250 | 0.0010 | 11.6 |
| 95 | 13.64 | 0.0056 | 0.0150 | 0.0295 | 0.0422 | 2.79 |
| 96 | 13.82 | 0.0067 | 0.0177 | 0.0349 | 0.0012 | 8.41 |

Over the whole mesh at 300 K, with the branches numbered by frequency and the means weighted by heat capacity:

| Branch | Mean THz | Heat capacity (kJ/(m³ K)) | Mean speed (km/s) | Mean width (THz) | Particle conductivity (mW/(m K)) |
| --- | --- | --- | --- | --- | --- |
| 1 | 0.58 | 14.5 | 0.685 | 0.0378 | 25.2 |
| 2 | 0.64 | 14.5 | 0.765 | 0.0375 | 42.8 |
| 3 | 0.75 | 14.5 | 0.701 | 0.0474 | 25.2 |
| 4 | 0.82 | 14.6 | 0.499 | 0.0499 | 7.9 |
| 5 | 0.87 | 14.6 | 0.514 | 0.0531 | 13.3 |
| 6 | 0.93 | 14.6 | 0.418 | 0.0537 | 3.4 |
| 7 | 0.99 | 14.6 | 0.370 | 0.0623 | 2.0 |
| 8 | 1.06 | 14.6 | 0.371 | 0.0613 | 2.0 |
| 9 | 1.13 | 14.6 | 0.469 | 0.0615 | 4.6 |
| 10 | 1.19 | 14.5 | 0.477 | 0.0635 | 3.7 |
| 11 | 1.26 | 14.5 | 0.362 | 0.0617 | 2.8 |
| 12 | 1.30 | 14.5 | 0.372 | 0.0651 | 2.9 |
| 13 | 1.36 | 14.5 | 0.375 | 0.0723 | 2.4 |
| 14 | 1.39 | 14.5 | 0.311 | 0.0755 | 1.5 |
| 15 | 1.44 | 14.5 | 0.334 | 0.0717 | 1.6 |
| 16 | 1.48 | 14.5 | 0.305 | 0.0672 | 1.6 |
| 17 | 1.53 | 14.5 | 0.355 | 0.0723 | 1.9 |
| 18 | 1.58 | 14.5 | 0.360 | 0.0708 | 1.8 |
| 19 | 1.63 | 14.5 | 0.308 | 0.0715 | 1.3 |
| 20 | 1.67 | 14.5 | 0.302 | 0.0757 | 1.2 |
| 21 | 1.71 | 14.5 | 0.358 | 0.0762 | 1.9 |
| 22 | 1.75 | 14.5 | 0.275 | 0.0792 | 0.9 |
| 23 | 1.80 | 14.5 | 0.210 | 0.0799 | 0.5 |
| 24 | 1.83 | 14.5 | 0.217 | 0.0804 | 0.6 |
| 25 | 1.88 | 14.5 | 0.219 | 0.0903 | 0.6 |
| 26 | 1.92 | 14.5 | 0.247 | 0.0855 | 0.8 |
| 27 | 1.94 | 14.5 | 0.189 | 0.0847 | 0.4 |
| 28 | 1.97 | 14.5 | 0.236 | 0.0849 | 0.6 |
| 29 | 2.01 | 14.5 | 0.240 | 0.0888 | 0.6 |
| 30 | 2.04 | 14.5 | 0.227 | 0.0927 | 0.6 |
| 31 | 2.09 | 14.5 | 0.185 | 0.1000 | 0.3 |
| 32 | 2.11 | 14.5 | 0.266 | 0.1053 | 0.7 |
| 33 | 2.15 | 14.4 | 0.250 | 0.1127 | 0.5 |
| 34 | 2.18 | 14.4 | 0.279 | 0.1095 | 0.8 |
| 35 | 2.23 | 14.4 | 0.197 | 0.1090 | 0.4 |
| 36 | 2.27 | 14.4 | 0.195 | 0.1065 | 0.4 |
| 37 | 2.36 | 14.4 | 0.273 | 0.1244 | 0.6 |
| 38 | 2.41 | 14.4 | 0.176 | 0.1250 | 0.3 |
| 39 | 2.46 | 14.4 | 0.191 | 0.1168 | 0.4 |
| 40 | 2.49 | 14.4 | 0.262 | 0.1323 | 0.5 |
| 41 | 2.61 | 14.4 | 0.344 | 0.1393 | 0.8 |
| 42 | 2.64 | 14.4 | 0.364 | 0.1404 | 0.8 |
| 43 | 2.82 | 14.3 | 0.310 | 0.1452 | 0.5 |
| 44 | 2.86 | 14.3 | 0.277 | 0.1591 | 0.4 |
| 45 | 2.96 | 14.3 | 0.272 | 0.1789 | 0.4 |
| 46 | 3.05 | 14.3 | 0.271 | 0.2265 | 0.3 |
| 47 | 3.35 | 14.2 | 0.234 | 0.4157 | 0.1 |
| 48 | 3.39 | 14.2 | 0.216 | 0.4081 | 0.1 |
| 49 | 3.48 | 14.2 | 0.143 | 0.3415 | 0.1 |
| 50 | 3.50 | 14.2 | 0.145 | 0.3546 | 0.1 |
| 51 | 3.71 | 14.2 | 0.610 | 0.5575 | 0.6 |
| 52 | 3.76 | 14.2 | 0.525 | 0.5455 | 0.4 |
| 53 | 4.11 | 14.1 | 0.385 | 0.2393 | 0.6 |
| 54 | 4.14 | 14.1 | 0.395 | 0.2528 | 0.6 |
| 55 | 4.23 | 14.0 | 0.358 | 0.4021 | 0.3 |
| 56 | 4.27 | 14.0 | 0.383 | 0.4058 | 0.4 |
| 57 | 4.39 | 14.0 | 0.232 | 0.3276 | 0.1 |
| 58 | 4.44 | 14.0 | 0.260 | 0.3240 | 0.2 |
| 59 | 4.54 | 14.0 | 0.376 | 0.3496 | 0.3 |
| 60 | 4.58 | 14.0 | 0.493 | 0.3621 | 0.6 |
| 61 | 4.75 | 13.9 | 0.329 | 0.3313 | 0.3 |
| 62 | 4.78 | 13.9 | 0.456 | 0.3161 | 0.6 |
| 63 | 4.94 | 13.9 | 0.377 | 0.5875 | 0.3 |
| 64 | 5.00 | 13.8 | 0.468 | 0.5047 | 0.4 |
| 65 | 5.16 | 13.8 | 0.076 | 0.1833 | 0.0 |
| 66 | 5.17 | 13.8 | 0.080 | 0.1834 | 0.0 |
| 67 | 5.25 | 13.8 | 0.122 | 0.1928 | 0.1 |
| 68 | 5.27 | 13.8 | 0.150 | 0.2156 | 0.1 |
| 69 | 5.42 | 13.7 | 0.114 | 0.1440 | 0.1 |
| 70 | 5.42 | 13.7 | 0.115 | 0.1346 | 0.1 |
| 71 | 5.48 | 13.7 | 0.081 | 0.1584 | 0.0 |
| 72 | 5.49 | 13.7 | 0.080 | 0.1609 | 0.0 |
| 73 | 5.52 | 13.7 | 0.066 | 0.1316 | 0.0 |
| 74 | 5.53 | 13.7 | 0.110 | 0.1786 | 0.1 |
| 75 | 5.62 | 13.6 | 0.179 | 0.2899 | 0.1 |
| 76 | 5.66 | 13.6 | 0.367 | 0.2659 | 0.5 |
| 77 | 5.83 | 13.6 | 0.311 | 0.2460 | 0.4 |
| 78 | 5.86 | 13.6 | 0.254 | 0.2376 | 0.3 |
| 79 | 5.94 | 13.5 | 0.343 | 0.2296 | 0.5 |
| 80 | 5.96 | 13.5 | 0.392 | 0.2607 | 0.5 |
| 81 | 6.32 | 13.4 | 0.583 | 0.5087 | 0.6 |
| 82 | 6.42 | 13.4 | 0.671 | 0.5304 | 0.7 |
| 83 | 7.56 | 12.9 | 0.030 | 0.0747 | 0.0 |
| 84 | 7.56 | 12.9 | 0.030 | 0.0759 | 0.0 |
| 85 | 12.59 | 10.5 | 0.357 | 0.0409 | 2.0 |
| 86 | 12.64 | 10.5 | 0.392 | 0.0487 | 2.2 |
| 87 | 12.80 | 10.4 | 0.391 | 0.0475 | 2.4 |
| 88 | 12.85 | 10.4 | 0.385 | 0.0407 | 3.2 |
| 89 | 13.00 | 10.3 | 0.417 | 0.0581 | 2.6 |
| 90 | 13.09 | 10.3 | 0.479 | 0.0623 | 6.1 |
| 91 | 13.19 | 10.2 | 0.299 | 0.0629 | 1.5 |
| 92 | 13.23 | 10.2 | 0.324 | 0.0600 | 1.9 |
| 93 | 13.38 | 10.1 | 0.391 | 0.0529 | 2.3 |
| 94 | 13.45 | 10.1 | 0.310 | 0.0533 | 1.3 |
| 95 | 13.62 | 10.0 | 0.265 | 0.0733 | 0.9 |
| 96 | 13.66 | 9.9 | 0.289 | 0.0851 | 1.9 |

The heat capacity comes to 1.31 MJ/(m³ K), and the last column to 0.203 W/(m K). The mean mode moves at 0.31 km/s and has a width of 0.17 THz, against a mean spacing between branches of 13.82/96 = 0.14 THz. Weighted by the particle conductivity, the median speed is 1.06 km/s, the median lifetime 4.8 ps and the median mean free path 4.9 nm.

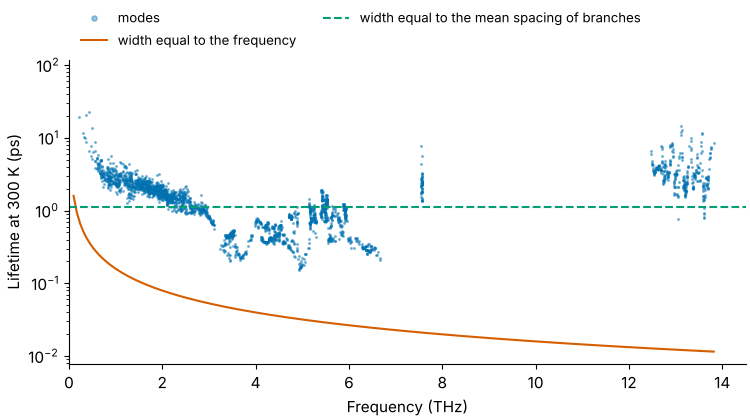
The lifetimes at 300 K of 2,500 modes of S8, picked at random from the mesh's distinct wave vectors. Modes below the dashed line overlap their neighbours, as do some above it where branches crowd. Below the solid line a mode would hardly oscillate, and none of those drawn lies there.

#### The conductivity

Conductivities are in W/(m K). x, y and z are the Cartesian axes in which the conventional cell's unit vectors are a = (−1.000, 0.000, 0.000), b = (0.000, 1.000, 0.000), c = (0.000, 0.000, −1.000).

| T (K) | xx | yy | zz | yz | xz | xy | Mean as particles | Mean between branches | Mean in total | Width ÷ frequency, capped at 100%, mean by heat capacity |
| --- | --- | --- | --- | --- | --- | --- | --- | --- | --- | --- |
| 50 | 1.517 | 1.098 | 1.119 | 0.000 | 0.000 | 0.000 | 1.202 | 0.043 | 1.245 | 0.8% |
| 100 | 0.793 | 0.543 | 0.552 | 0.000 | 0.000 | 0.000 | 0.546 | 0.083 | 0.629 | 1.8% |
| 150 | 0.604 | 0.400 | 0.411 | 0.000 | 0.000 | 0.000 | 0.367 | 0.104 | 0.472 | 2.7% |
| 200 | 0.518 | 0.337 | 0.352 | 0.000 | 0.000 | 0.000 | 0.285 | 0.117 | 0.402 | 3.5% |
| 300 | 0.432 | 0.279 | 0.298 | 0.000 | 0.000 | 0.000 | 0.203 | 0.133 | 0.336 | 5.2% |
| 400 | 0.384 | 0.251 | 0.272 | 0.000 | 0.000 | 0.000 | 0.161 | 0.142 | 0.303 | 6.8% |
| 500 | 0.353 | 0.235 | 0.258 | 0.000 | 0.000 | 0.000 | 0.134 | 0.148 | 0.282 | 8.4% |
| 600 | 0.330 | 0.225 | 0.248 | 0.000 | 0.000 | 0.000 | 0.115 | 0.152 | 0.268 | 10.1% |
| 750 | 0.306 | 0.215 | 0.238 | 0.000 | 0.000 | 0.000 | 0.096 | 0.157 | 0.253 | 12.6% |
| 900 | 0.288 | 0.208 | 0.231 | 0.000 | 0.000 | 0.000 | 0.082 | 0.161 | 0.243 | 15.1% |

At 300 K the principal values are 0.279, 0.298 and 0.432, and the terms between branches give 39% of the mean. From 300 to 600 K the mean goes as T to the power −0.33, where particles with a classical heat capacity would give −1. The value at 50 K hangs on few modes, and is the least sure.

With the heat capacity C, the mean conductivity gives the diffusivity κ/C, which sets how fast a change of temperature spreads, and the effusivity √(κC), which sets how much heat a surface takes up.

| T (K) | κ (W/(m K)) | C (MJ/(m³ K)) | Diffusivity (mm²/s) | Effusivity (W √s/(m² K)) |
| --- | --- | --- | --- | --- |
| 100 | 0.629 | 0.988 | 0.637 | 790 |
| 300 | 0.336 | 1.31 | 0.256 | 660 |
| 600 | 0.268 | 1.38 | 0.194 | 610 |

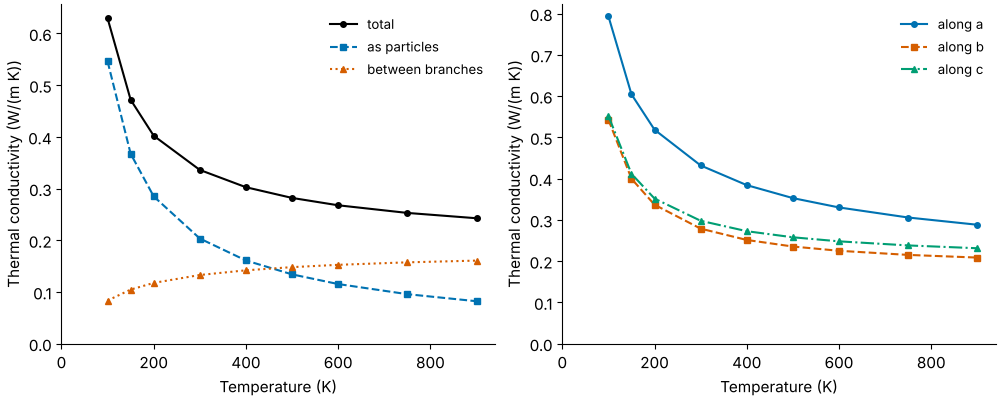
The lattice's thermal conductivity of S8, from the first run (on a mesh, with Lorentzian lines), as the mean over directions with its two parts (left), and in total along the conventional cell's axes (right).

#### Which phonons carry it

| Frequency (THz) | Particle conductivity at 300 K (mW/(m K)) |
| --- | --- |
| 0.00 to 0.69 | 95.8 |
| 0.69 to 1.38 | 42.6 |
| 1.38 to 2.08 | 18.3 |
| 2.08 to 2.77 | 6.4 |
| 2.77 to 3.46 | 1.8 |
| 3.46 to 4.15 | 2.0 |
| 4.15 to 4.84 | 3.2 |
| 4.84 to 5.54 | 1.2 |
| 5.54 to 6.23 | 2.6 |
| 6.23 to 6.92 | 0.9 |
| 6.92 to 7.61 | 0.0 |
| 7.61 to 8.31 | 0.0 |
| 8.31 to 9.00 | 0.0 |
| 9.00 to 9.69 | 0.0 |
| 9.69 to 10.38 | 0.0 |
| 10.38 to 11.07 | 0.0 |
| 11.07 to 11.77 | 0.0 |
| 11.77 to 12.46 | 0.0 |
| 12.46 to 13.15 | 18.9 |
| 13.15 to 13.84 | 9.5 |

| Mean free path up to (nm) | Share of the particle conductivity |
| --- | --- |
| 0.12 | 0.4% |
| 0.24 | 2.6% |
| 0.48 | 8.5% |
| 0.96 | 16.6% |
| 1.9 | 31.6% |
| 3.9 | 44.2% |
| 7.7 | 58.9% |
| 15 | 74.4% |
| 31 | 83.9% |

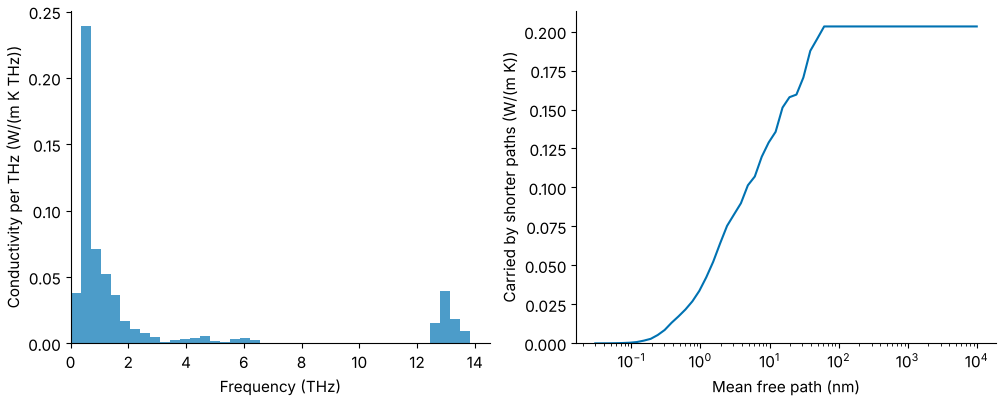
Which phonons of S8 carry the particle part of the conductivity at 300 K, by frequency (left) and accumulated over mean free path (right). Half of it comes from under 0.7 THz, and half from paths shorter than 4.9 nm.

Walls a distance L apart add a rate of about v/L to each mode. This is the mean conductivity with them, taking the terms between branches as unchanged, beside that of an isotopically pure crystal.

| T (K) | Large crystal | L = 10 nm | L = 30 nm | L = 100 nm | L = 1,000 nm | No isotopes |
| --- | --- | --- | --- | --- | --- | --- |
| 100 | 0.629 | 0.297 | 0.395 | 0.498 | 0.607 | unbounded in this theory |
| 300 | 0.336 | 0.258 | 0.291 | 0.317 | 0.334 | unbounded in this theory |
| 600 | 0.268 | 0.236 | 0.252 | 0.262 | 0.267 | unbounded in this theory |

#### Convergence

At 300 K, as means over directions in W/(m K):

| Run | Wave vectors | Range of the constants (Å) | As particles | Between branches | Total |
| --- | --- | --- | --- | --- | --- |
| Main | 168 | 6.57 | 0.203 | 0.133 | 0.336 |
| Coarser mesh | 90 | 6.57 | 0.192 | 0.131 | 0.323 |
| Coarser mesh and shorter range | 90 | 5.39 | 0.211 | 0.130 | 0.341 |

The bar below also uses the test against r²SCAN+rVV10 that was made for the thermal expansion, in which the potential's harmonic forces were 0.98 times DFT's, and its anharmonic ones 0.98 times.

The runs' differences give an error bar on the mean at 300 K. Where the finer mesh gives more, what a mesh misses is taken to go as its spacing. The particle part goes as the harmonic constants to the power 3.5, over the square of the cubic ones, and the coherence roughly as the root of the harmonic ones. Scaling each set to match DFT's forces gives the last two rows.

| Source | Arithmetic | Change (W/(m K)) |
| --- | --- | --- |
| Mesh, carried on to an endless one | (0.336 − 0.323)/(∛(168/90) − 1) | 0.056 |
| Range of the constants | 0.341 − 0.323 | 0.018 |
| The potential against DFT, in the particle part | 0.203 × (0.98²/0.98^3.5 − 1) | 0.006 |
| The potential against DFT, in the coherence | 0.133 × (1/√0.98 − 1) | 0.001 |

The root of the sum of their squares is 0.059 W/(m K).

A finite mesh misses the longest sound waves, and relaxation times treat collisions that keep the crystal momentum as if they resisted the flow. Both tend to make the value too low, and leaving out four-phonon scattering and defects makes it too high.

### The polymorph's values

At 300 K the mean is 0.34 ± 0.06 W/(m K). That bar is the mean's alone, and covers the mesh and the range of the third-order constants, and the potential's difference from DFT. It doesn't cover the harmonic supercell's size, four-phonon scattering, the shift of frequencies with temperature or defects, which may matter more.

At 300 K S8 conducts 0.432, 0.279 and 0.298 W/(m K) along its conventional axes a, b and c. Half of its particle part comes from mean free paths under 4.9 nm, and grains of 30 nm would bring the mean down to 0.291 W/(m K).

A screw axis or glide plane pairs bands on the zone's faces. Where the mesh has points there, their heat can be counted as coherence, so that share may be too high and the particle part too low. The total is hardly affected, but the figures for grains and free paths rest on the particle part. For F in S8 46% of the rms force isn't harmonic at 300 K, so that element's motion is rough from there. No separate long-range electric term is added to the phonons, so the splitting of longitudinal from transverse optical modes is missing at Γ and rough near it. The values are for a perfect crystal, and assume that the phase survives at each temperature.



Further known sources of error: the mesh of k-points or wave vectors.

## Inelastic neutron scattering of polymorph S8

The phonons here are calculated in the learned interatomic potential that was used for the structure search.

A neutron that creates a phonon loses that phonon's energy, so the scattering at each momentum transfer Q maps the spectrum. For one mode of angular frequency ω and eigenvector e, the strength is |Σ b·exp(−Q·U·Q/2)·(Q·e)/√m|²·(n + 1)·ħ/(2ω). Σ runs over the primitive cell's N atoms, b is the natural element's coherent scattering length in pymatgen's table, U the atom's mean square displacement, m its mass and n the mode's occupation. The dynamical matrix is taken at Q with the atoms' positions in its phases, so e already holds the phase factor through which the atoms interfere. S(Q, E) is the sum of the strengths in an energy bin, averaged over the directions of Q, and divided by N and by the bin's width. Modes under 0.1 THz are left out.

### Polymorph S8

The phonons are the learned potential's, from a supercell of 1536 atoms. In each of 40 shells of Q, 0.25 1/Å thick, 100 vectors were drawn at random. The table gives S(Q, E) in thousandths of fm² per meV and atom, averaged over ranges of Q in 1/Å. Empty rows are skipped. Below the optical modes the scattering comes from few of the vectors, and is the least sure. Warming fills the low modes, but its thermal factor also weakens every one-phonon line, so the warm spectrum can lie under the cold one at high energies.

| Energy (meV) | 20 K, Q 0 to 2 | 20 K, Q 2 to 4 | 20 K, Q 4 to 6 | 20 K, Q 6 to 8 | 20 K, Q 8 to 10 | 300 K, Q 2 to 10 |
| --- | --- | --- | --- | --- | --- | --- |
| 0.0 to 1.5 | 1.6 | 11.2 | 32.4 | 47.5 | 114.6 | 234.6 |
| 1.5 to 3.0 | 4.8 | 46.8 | 106.7 | 189.5 | 303.7 | 543.3 |
| 3.0 to 4.5 | 7.6 | 67.9 | 165.2 | 305.8 | 449.5 | 587.5 |
| 4.5 to 5.9 | 5.6 | 46.1 | 115.5 | 212.9 | 309.6 | 331.1 |
| 5.9 to 7.4 | 5.3 | 46.6 | 115.8 | 210.1 | 329.7 | 289.3 |
| 7.4 to 8.9 | 5.2 | 45.3 | 116.5 | 217.0 | 313.2 | 241.1 |
| 8.9 to 10.4 | 3.4 | 27.9 | 70.2 | 128.1 | 195.0 | 136.8 |
| 10.4 to 11.9 | 1.6 | 11.1 | 30.0 | 55.1 | 82.6 | 49.1 |
| 11.9 to 13.4 | 1.2 | 9.0 | 21.6 | 40.2 | 63.2 | 38.5 |
| 13.4 to 14.9 | 3.0 | 20.5 | 48.3 | 77.6 | 110.4 | 55.0 |
| 14.9 to 16.4 | 2.8 | 17.4 | 42.2 | 69.4 | 94.7 | 42.6 |
| 16.4 to 17.8 | 3.2 | 21.5 | 56.4 | 90.4 | 119.6 | 52.9 |
| 17.8 to 19.3 | 4.5 | 29.3 | 72.2 | 127.9 | 169.3 | 70.7 |
| 19.3 to 20.8 | 2.9 | 18.1 | 43.6 | 76.5 | 108.8 | 42.9 |
| 20.8 to 22.3 | 1.8 | 11.8 | 26.6 | 48.0 | 69.6 | 27.7 |
| 22.3 to 23.8 | 3.0 | 22.9 | 54.2 | 92.4 | 133.1 | 55.1 |
| 23.8 to 25.3 | 1.9 | 14.2 | 32.7 | 57.2 | 81.7 | 31.8 |
| 25.3 to 26.8 | 2.0 | 11.8 | 32.3 | 53.7 | 69.0 | 26.4 |
| 26.8 to 28.2 | 0.5 | 2.5 | 7.2 | 10.0 | 16.5 | 5.5 |
| 31.2 to 32.7 | 0.7 | 3.6 | 10.1 | 19.1 | 28.6 | 11.9 |
| 50.5 to 52.0 | 0.1 | 0.5 | 1.7 | 2.3 | 3.6 | 1.2 |
| 52.0 to 53.5 | 0.4 | 2.1 | 6.7 | 12.2 | 17.0 | 5.2 |
| 53.5 to 55.0 | 0.6 | 2.5 | 7.9 | 13.4 | 19.2 | 5.7 |
| 55.0 to 56.5 | 0.4 | 1.8 | 5.6 | 10.2 | 15.0 | 4.2 |
| 56.5 to 58.0 | 0.1 | 0.4 | 1.2 | 2.1 | 3.2 | 0.9 |

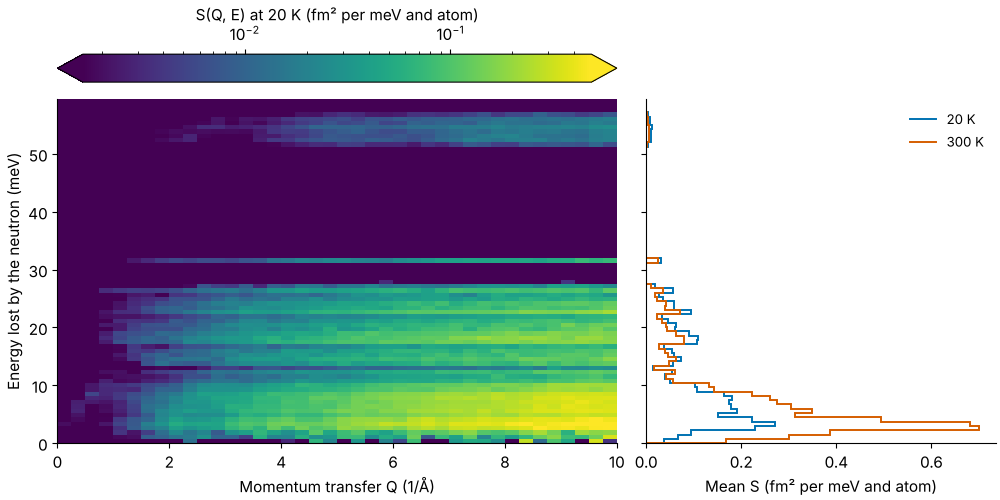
The coherent one-phonon scattering by a powder of S8 at 20 K (left, on a logarithmic scale), and its mean over Q from 2 to 10 1/Å at two temperatures (right). The speckle comes from sampling 100 vectors in each shell of Q.

These are the peaks of the mean spectrum at 20 K. A peak is a bin, 0.74 meV wide, that stands over three combined standard errors above the dip between it and any higher one. The search starts after the first bin that lies wholly above 0.1 THz, and at most the ten highest are listed.

| Energy (meV) | THz | S (fm² per meV and atom) | Standard error of S over ten batches of directions |
| --- | --- | --- | --- |
| 3.3 | 0.81 | 0.2717 | ±0.0056 |
| 5.6 | 1.35 | 0.1901 | ±0.0025 |
| 12.3 | 2.97 | 0.0535 | ±0.0013 |
| 14.5 | 3.50 | 0.0731 | ±0.0014 |
| 18.2 | 4.40 | 0.1100 | ±0.0028 |
| 22.7 | 5.48 | 0.0939 | ±0.0008 |
| 26.4 | 6.38 | 0.0558 | ±0.0015 |
| 31.6 | 7.64 | 0.0307 | ±0.0009 |
| 54.6 | 13.21 | 0.0122 | ±0.0002 |

### Limits

As a test, six supercells were drawn from the harmonic phonons' own distribution of displacements, with zero-point motion. This is the rms force that the harmonic constants miss in them, as a share of the whole, at the first of 100, 300 and 600 K where it passes 40%. The test's supercell is smaller than the phonons', and has harmonic constants of its own. A large share need not shift an element's mean frequency much.

| T (K) | All atoms of S8 | F | S | Cs | Re |
| --- | --- | --- | --- | --- | --- |
| 300 | 24% | 46% | 24% | 38% | 16% |

The bars cover the sampling alone. Incoherent scattering, absorption, scattering by several phonons and the modes' widths are left out, as is which Q and E an instrument can reach. For F in S8 46% of the rms force isn't harmonic at 300 K, so that element's motion is rough from there. No separate long-range electric term is added to the phonons, so the splitting of longitudinal from transverse optical modes is missing at Γ and rough near it.

## Powder patterns and thermal motion of polymorph S8

DFT here is VASP in r²SCAN+rVV10.

The phonons here are calculated in the learned interatomic potential that was used for the structure search.

A powder pattern is how a laboratory would recognise the phase. The lines' places follow from the cell by Bragg's law, λ = 2d sin θ, and their strengths from the structure factor F = Σ f·exp(−2π² g·U·g)·exp(2πi g·r), summed over the atoms. Here g is the reciprocal vector of length 1/d, r an atom's place, U its tensor of mean square displacements, and f its scattering strength. For X-rays f starts at the atomic number and falls with sin θ/λ, and for neutrons it's a fixed length, which doesn't grow with the atomic number. Both come from standard tables for neutral, natural atoms. The wavelength is set to λ = 1.5406 Å (copper Kα₁) throughout.

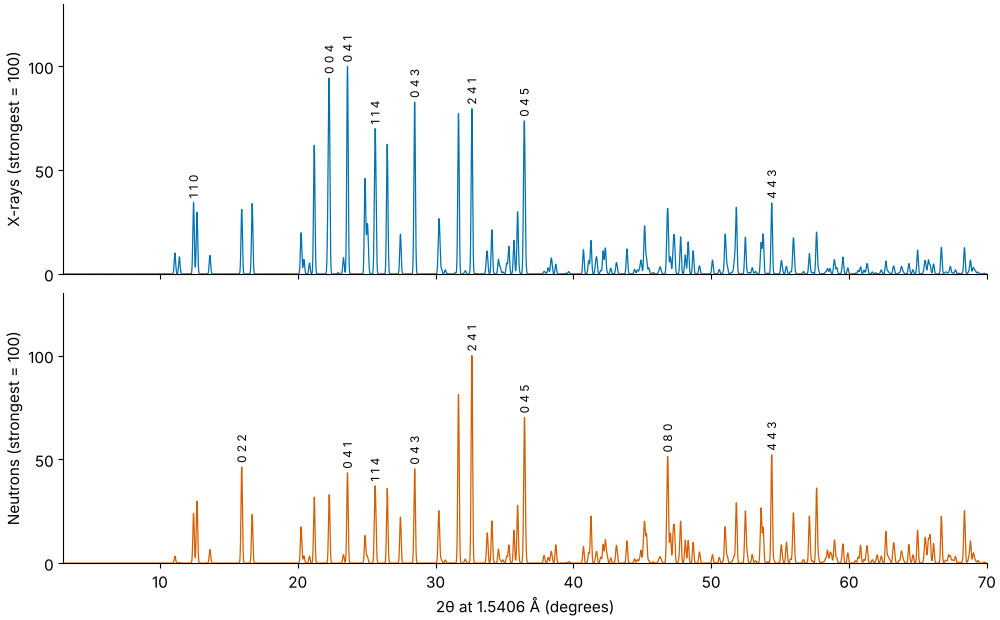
The calculated powder pattern of S8, for X-rays (top) and neutrons (bottom). Lines are given a full width of 0.12°, and some strong peaks are labelled, in the conventional cell of S8, by the reflection that adds the most at their top.

### Polymorph S8

DFT's static cell, in Cmc2_1, has a = 7.911, b = 15.316 and c = 15.841 Å, with α = 90.0°, β = 90.0° and γ = 90.0°. The thermal strain comes from the learned potential's phonons in twelve strained cells. To first order it is the elastic compliance times Σ E·γ/V, where E is a mode's energy with its zero-point part, γ its Grüneisen tensor and V the volume. At 300 K that gives 1.12%, 1.20% and 0.65% along a, b and c. The cell then has a = 8.000, b = 15.499 and c = 15.944 Å, with α = 90.0°, β = 90.0° and γ = 90.0°, which is 3.0% larger in volume. The fractional coordinates are left as DFT's.

#### Thermal motion

An atom of mass m has U = Σ E·e·e*/(m·ω²), averaged over the mesh's wave vectors and summed over the branches, where E is a mode's energy with its zero-point part and e the atom's part of its eigenvector. These come from the learned potential's harmonic phonons, on a mesh of 10×10×4. A finite mesh misses a little of the longest waves' motion. At 300 K the distinct sites have the following, in Å², with B = 8π²U for the mean.

| Element and Wyckoff letter | x | y | z | Least U | Middle | Greatest | Mean U | B |
| --- | --- | --- | --- | --- | --- | --- | --- | --- |
| F b | 0.2516 | 0.3054 | 0.4887 | 0.0205 | 0.0272 | 0.0331 | 0.0269 | 2.13 |
| S b | 0.7890 | 0.3169 | 0.7166 | 0.0146 | 0.0215 | 0.0239 | 0.0200 | 1.58 |
| S b | 0.7603 | 0.4394 | 0.9156 | 0.0145 | 0.0245 | 0.0377 | 0.0256 | 2.02 |
| S b | 0.2854 | 0.0542 | 0.7106 | 0.0138 | 0.0201 | 0.0225 | 0.0188 | 1.49 |
| Cs a | 0.5000 | 0.4291 | 0.5845 | 0.0210 | 0.0223 | 0.0316 | 0.0250 | 1.97 |
| Cs a | 0.5000 | 0.1895 | 0.5573 | 0.0177 | 0.0222 | 0.0384 | 0.0261 | 2.06 |
| Cs a | 0.0000 | 0.1501 | 0.8528 | 0.0187 | 0.0214 | 0.0435 | 0.0279 | 2.20 |
| Cs a | 0.0000 | 0.4273 | 0.5443 | 0.0183 | 0.0200 | 0.0200 | 0.0194 | 1.54 |
| Cs a | 0.5000 | 0.2206 | 0.8474 | 0.0182 | 0.0236 | 0.0607 | 0.0342 | 2.70 |
| Cs a | 0.5000 | 0.3184 | 0.0682 | 0.0203 | 0.0244 | 0.0305 | 0.0251 | 1.98 |
| Re b | 0.8522 | 0.4373 | 0.7844 | 0.0110 | 0.0127 | 0.0147 | 0.0128 | 1.01 |

| T (K) | Mean U of F | Mean U of S | Mean U of Cs | Mean U of Re |
| --- | --- | --- | --- | --- |
| 0 | 0.0063 | 0.0036 | 0.0025 | 0.0012 |
| 100 | 0.0107 | 0.0081 | 0.0090 | 0.0044 |
| 200 | 0.0185 | 0.0146 | 0.0176 | 0.0086 |
| 300 | 0.0269 | 0.0215 | 0.0263 | 0.0128 |
| 400 | 0.0355 | 0.0284 | 0.0350 | 0.0170 |
| 600 | 0.0528 | 0.0423 | 0.0524 | 0.0255 |
| 900 | 0.0789 | 0.0634 | 0.0785 | 0.0383 |

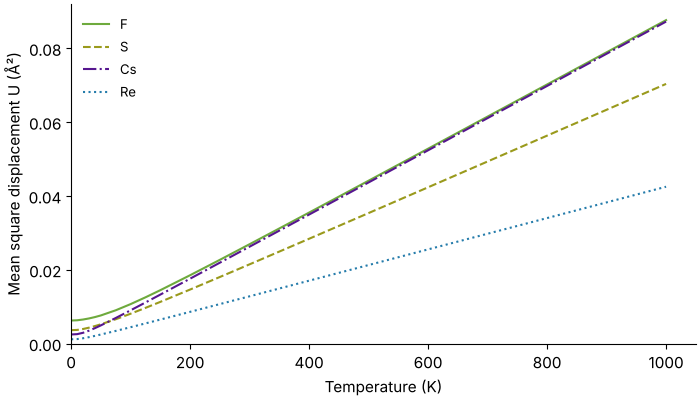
The harmonic mean square displacement along one direction in S8, averaged over directions and over each element's atoms. What remains at 0 K is zero-point motion.

#### The strongest X-ray line, worked through

For 0 4 1, d = 3.7652 Å, so 2θ = 23.61° and sin θ/λ = 0.1328 per Å. Each element's sum is over its atoms in the calculated cell of 32, and holds their phases and thermal factors.

| Element | f (electrons) | Sum, real part | Imaginary part |
| --- | --- | --- | --- |
| F | 7.83 | −0.268 | −3.772 |
| S | 13.13 | 5.582 | −5.020 |
| Cs | 48.45 | −4.872 | 5.628 |
| Re | 68.43 | −3.831 | −0.841 |

Adding f times each sum gives |F| = 443.5 electrons. The line's strength is |F|² times the number of equivalent reflections, 4, times the Lorentz and polarisation factor (1 + cos²2θ)/(sin²θ·cos θ) = 44.9. Neutrons have the same form without the factor 1 + cos²2θ.

#### Lines

From 2θ = 3.1° to 70°, 183 distinct reflections reach 1% of the strongest for X-rays or for neutrons. These are the 150 strongest. Reflections that overlap are listed apart.

| h k l | d (Å) | 2θ (°) | Equivalents | X-ray F (electrons) | X-ray strength (strongest = 100) | Neutron F (fm) | Neutron strength (strongest = 100) |
| --- | --- | --- | --- | --- | --- | --- | --- |
| 0 0 2 | 7.9722 | 11.09 | 2 | 91.9 | 10.1 | 9.2 | 3.3 |
| 0 2 0 | 7.7496 | 11.41 | 2 | 85.5 | 8.3 | 3.3 | 0.4 |
| 1 1 0 | 7.1087 | 12.44 | 4 | 134.8 | 34.5 | 19.4 | 24.0 |
| 0 2 1 | 6.9699 | 12.69 | 4 | 127.7 | 29.7 | 22.1 | 29.8 |
| 1 1 1 | 6.4926 | 13.63 | 8 | 53.2 | 8.9 | 7.9 | 6.6 |
| 0 2 2 | 5.5568 | 15.94 | 4 | 164.7 | 31.1 | 34.5 | 46.3 |
| 1 1 2 | 5.3057 | 16.70 | 8 | 127.6 | 33.9 | 18.1 | 23.4 |
| 0 2 3 | 4.3831 | 20.24 | 4 | 168.3 | 19.8 | 26.7 | 17.4 |
| 1 3 0 | 4.3400 | 20.45 | 4 | 101.0 | 7.0 | 12.2 | 3.5 |
| 1 1 3 | 4.2566 | 20.85 | 8 | 63.7 | 5.3 | 8.6 | 3.4 |
| 1 3 1 | 4.1876 | 21.20 | 8 | 220.7 | 62.0 | 26.7 | 31.8 |
| 2 0 0 | 3.9999 | 22.21 | 2 | 319.2 | 29.4 | 0.3 | 0.0 |
| 0 0 4 | 3.9861 | 22.28 | 2 | 540.5 | 83.8 | 57.0 | 33.0 |
| 1 3 2 | 3.8118 | 23.32 | 8 | 86.5 | 7.8 | 10.6 | 4.2 |
| 0 4 1 | 3.7652 | 23.61 | 4 | 443.5 | 100.0 | 49.0 | 43.5 |
| 2 0 2 | 3.5751 | 24.89 | 4 | 316.9 | 45.7 | 28.5 | 13.3 |
| 2 2 0 | 3.5543 | 25.03 | 4 | 197.8 | 17.6 | 13.9 | 3.1 |
| 0 2 4 | 3.5447 | 25.10 | 4 | 166.3 | 12.4 | 7.6 | 0.9 |
| 1 1 4 | 3.4768 | 25.60 | 8 | 239.5 | 49.2 | 30.2 | 28.3 |
| 2 2 1 | 3.4692 | 25.66 | 8 | 192.2 | 31.5 | 21.5 | 14.2 |
| 1 3 3 | 3.3616 | 26.49 | 8 | 279.8 | 62.5 | 35.2 | 35.9 |
| 2 2 2 | 3.2463 | 27.45 | 8 | 160.9 | 19.2 | 28.6 | 22.2 |
| 0 4 3 | 3.1310 | 28.48 | 4 | 491.9 | 82.8 | 59.9 | 45.4 |
| 2 2 3 | 2.9545 | 30.23 | 8 | 158.7 | 15.2 | 30.7 | 21.4 |
| 0 2 5 | 2.9490 | 30.28 | 4 | 232.6 | 16.2 | 24.5 | 6.8 |
| 1 3 4 | 2.9357 | 30.42 | 8 | 63.8 | 2.4 | 8.7 | 1.7 |
| 1 1 5 | 2.9095 | 30.70 | 8 | 59.0 | 2.0 | 8.3 | 1.5 |
| 2 0 4 | 2.8235 | 31.66 | 4 | 532.5 | 77.3 | 88.5 | 81.3 |
| 2 4 1 | 2.7416 | 32.64 | 8 | 394.7 | 79.6 | 71.4 | 100.0 |
| 0 0 6 | 2.6574 | 33.70 | 2 | 216.3 | 5.6 | 19.8 | 1.8 |
| 2 2 4 | 2.6529 | 33.76 | 8 | 125.4 | 7.5 | 27.2 | 13.6 |
| 3 1 0 | 2.6280 | 34.09 | 4 | 296.1 | 20.4 | 46.2 | 19.3 |
| 3 1 1 | 2.5930 | 34.56 | 8 | 124.7 | 7.0 | 19.6 | 6.8 |
| 0 6 0 | 2.5832 | 34.70 | 2 | 168.9 | 3.2 | 17.2 | 1.3 |
| 0 6 1 | 2.5499 | 35.17 | 4 | 153.8 | 5.1 | 19.8 | 3.3 |
| 1 5 3 | 2.5392 | 35.32 | 8 | 175.5 | 13.3 | 22.7 | 8.7 |
| 0 2 6 | 2.5137 | 35.69 | 4 | 277.1 | 16.1 | 43.6 | 15.8 |
| 3 1 2 | 2.4959 | 35.95 | 8 | 268.0 | 29.7 | 41.1 | 27.7 |
| 2 4 3 | 2.4655 | 36.41 | 8 | 302.7 | 36.9 | 32.7 | 17.1 |
| 0 4 5 | 2.4623 | 36.46 | 4 | 475.3 | 45.3 | 84.6 | 57.2 |
| 0 6 2 | 2.4574 | 36.54 | 4 | 130.9 | 3.4 | 25.6 | 5.2 |
| 2 2 5 | 2.3736 | 37.87 | 8 | 56.7 | 1.2 | 15.5 | 3.6 |
| 3 1 3 | 2.3557 | 38.17 | 8 | 91.0 | 3.0 | 13.8 | 2.8 |
| 3 3 1 | 2.3438 | 38.37 | 8 | 121.5 | 5.3 | 16.9 | 4.1 |
| 1 5 4 | 2.3400 | 38.44 | 8 | 106.9 | 4.1 | 13.8 | 2.8 |
| 0 6 3 | 2.3233 | 38.73 | 4 | 163.6 | 4.7 | 35.2 | 8.9 |
| 2 0 6 | 2.2134 | 40.73 | 4 | 272.8 | 11.7 | 35.1 | 8.1 |
| 3 1 4 | 2.1940 | 41.11 | 8 | 142.0 | 6.2 | 19.1 | 4.7 |
| 0 2 7 | 2.1853 | 41.28 | 4 | 325.0 | 16.1 | 59.5 | 22.6 |
| 0 6 4 | 2.1678 | 41.63 | 4 | 144.6 | 3.1 | 17.8 | 2.0 |
| 3 3 3 | 2.1642 | 41.70 | 8 | 148.8 | 6.6 | 19.2 | 4.6 |
| 2 6 1 | 2.1502 | 41.99 | 8 | 75.6 | 1.7 | 15.3 | 2.9 |
| 1 5 5 | 2.1416 | 42.16 | 8 | 195.2 | 11.1 | 27.1 | 9.0 |
| 1 7 0 | 2.1339 | 42.32 | 4 | 293.4 | 12.4 | 42.4 | 11.0 |
| 2 2 6 | 2.1283 | 42.44 | 8 | 45.5 | 0.6 | 18.5 | 4.1 |
| 1 7 1 | 2.1151 | 42.72 | 8 | 98.6 | 2.7 | 14.6 | 2.6 |
| 2 4 5 | 2.0968 | 43.11 | 8 | 120.3 | 4.0 | 23.1 | 6.3 |
| 2 6 2 | 2.0938 | 43.17 | 8 | 97.0 | 2.6 | 18.5 | 4.1 |
| 1 7 2 | 2.0614 | 43.89 | 8 | 212.8 | 12.0 | 30.6 | 10.7 |
| 3 3 4 | 2.0368 | 44.44 | 8 | 93.1 | 2.2 | 13.6 | 2.1 |
| 3 5 0 | 2.0215 | 44.80 | 4 | 125.3 | 2.0 | 16.4 | 1.5 |
| 1 3 7 | 2.0169 | 44.91 | 8 | 160.2 | 6.5 | 23.5 | 6.1 |
| 2 6 3 | 2.0090 | 45.09 | 8 | 93.2 | 2.2 | 28.8 | 9.1 |
| 3 5 1 | 2.0055 | 45.18 | 8 | 293.1 | 21.4 | 39.3 | 16.9 |
| 4 0 0 | 1.9999 | 45.31 | 2 | 344.9 | 7.4 | 71.0 | 13.7 |
| 0 0 8 | 1.9930 | 45.47 | 2 | 219.3 | 2.9 | 21.6 | 1.3 |
| 3 5 2 | 1.9595 | 46.30 | 8 | 114.5 | 3.1 | 15.9 | 2.6 |
| 4 0 2 | 1.9398 | 46.79 | 4 | 347.0 | 13.8 | 62.4 | 20.0 |
| 0 8 0 | 1.9374 | 46.86 | 2 | 580.9 | 19.3 | 114.2 | 33.3 |
| 4 2 0 | 1.9365 | 46.88 | 4 | 215.7 | 5.3 | 40.5 | 8.4 |
| 0 2 8 | 1.9302 | 47.04 | 4 | 268.1 | 8.2 | 53.0 | 14.3 |
| 4 2 1 | 1.9224 | 47.24 | 8 | 206.1 | 9.6 | 33.4 | 11.3 |
| 1 1 8 | 1.9190 | 47.33 | 8 | 263.5 | 15.6 | 37.1 | 13.8 |
| 2 6 4 | 1.9059 | 47.68 | 8 | 35.5 | 0.3 | 14.2 | 2.0 |
| 3 3 5 | 1.9020 | 47.78 | 8 | 285.1 | 17.8 | 44.9 | 20.0 |
| 3 5 3 | 1.8895 | 48.12 | 8 | 205.7 | 9.1 | 33.7 | 11.1 |
| 4 2 2 | 1.8818 | 48.33 | 8 | 173.4 | 6.4 | 17.9 | 3.1 |
| 1 7 4 | 1.8813 | 48.34 | 8 | 190.5 | 7.7 | 27.3 | 7.2 |
| 3 1 6 | 1.8686 | 48.69 | 8 | 230.7 | 11.2 | 32.3 | 10.0 |
| 0 6 6 | 1.8523 | 49.15 | 4 | 196.1 | 4.0 | 33.8 | 5.4 |
| 4 2 3 | 1.8195 | 50.09 | 8 | 178.5 | 6.3 | 20.0 | 3.7 |
| 3 5 4 | 1.8029 | 50.59 | 8 | 105.5 | 2.1 | 17.5 | 2.7 |
| 1 5 7 | 1.7890 | 51.01 | 8 | 281.4 | 15.0 | 43.6 | 16.9 |
| 4 0 4 | 1.7876 | 51.05 | 4 | 245.6 | 5.7 | 14.1 | 0.9 |
| 2 0 8 | 1.7839 | 51.17 | 4 | 203.6 | 3.9 | 28.5 | 3.6 |
| 3 3 6 | 1.7686 | 51.64 | 8 | 110.3 | 2.2 | 18.4 | 2.9 |
| 4 4 1 | 1.7662 | 51.71 | 8 | 183.5 | 6.2 | 10.5 | 1.0 |
| 2 4 7 | 1.7627 | 51.83 | 8 | 415.9 | 31.5 | 57.9 | 29.0 |
| 0 8 4 | 1.7425 | 52.47 | 4 | 359.2 | 11.4 | 56.3 | 13.4 |
| 4 2 4 | 1.7418 | 52.49 | 8 | 187.8 | 6.2 | 35.5 | 10.7 |
| 2 2 8 | 1.7384 | 52.60 | 8 | 56.9 | 0.6 | 23.6 | 4.7 |
| 0 2 9 | 1.7270 | 52.98 | 4 | 187.6 | 3.0 | 31.6 | 4.2 |
| 0 6 7 | 1.7085 | 53.60 | 4 | 249.9 | 5.3 | 58.0 | 13.8 |
| 3 5 5 | 1.7074 | 53.64 | 8 | 250.7 | 10.6 | 42.1 | 14.5 |
| 2 8 2 | 1.7034 | 53.77 | 8 | 332.7 | 18.5 | 43.7 | 15.6 |
| 4 4 3 | 1.6854 | 54.39 | 8 | 457.9 | 34.2 | 80.7 | 52.1 |
| 3 7 2 | 1.6659 | 55.08 | 8 | 188.1 | 5.6 | 32.4 | 8.2 |
| 1 7 6 | 1.6639 | 55.16 | 8 | 112.0 | 2.0 | 14.6 | 1.7 |
| 4 2 5 | 1.6552 | 55.47 | 8 | 136.6 | 2.9 | 34.4 | 9.2 |
| 1 9 2 | 1.6472 | 55.76 | 8 | 86.8 | 1.2 | 16.4 | 2.1 |
| 3 3 7 | 1.6421 | 55.95 | 8 | 287.9 | 12.7 | 49.4 | 18.6 |
| 1 5 8 | 1.6408 | 56.00 | 8 | 140.4 | 3.0 | 22.2 | 3.8 |
| 1 3 9 | 1.6402 | 56.02 | 8 | 183.4 | 5.1 | 28.7 | 6.3 |
| 0 4 9 | 1.6112 | 57.12 | 4 | 362.2 | 9.6 | 77.4 | 22.2 |
| 3 5 6 | 1.6089 | 57.21 | 8 | 86.3 | 1.1 | 16.5 | 2.0 |
| 4 0 6 | 1.5980 | 57.64 | 4 | 412.3 | 12.2 | 63.1 | 14.5 |
| 2 8 4 | 1.5975 | 57.66 | 8 | 240.6 | 8.3 | 55.1 | 22.1 |
| 0 0 10 | 1.5944 | 57.78 | 2 | 217.2 | 1.7 | 36.6 | 2.4 |
| 4 6 0 | 1.5814 | 58.30 | 4 | 118.3 | 1.0 | 25.6 | 2.4 |
| 0 6 8 | 1.5780 | 58.44 | 4 | 192.9 | 2.6 | 41.9 | 6.3 |
| 4 6 1 | 1.5737 | 58.61 | 8 | 137.0 | 2.6 | 25.4 | 4.6 |
| 2 6 7 | 1.5711 | 58.72 | 8 | 32.4 | 0.1 | 23.6 | 4.0 |
| 3 7 4 | 1.5664 | 58.91 | 8 | 145.5 | 2.9 | 25.1 | 4.5 |
| 0 8 6 | 1.5655 | 58.95 | 4 | 235.7 | 3.8 | 29.2 | 3.0 |
| 4 2 6 | 1.5650 | 58.97 | 8 | 77.8 | 0.8 | 27.1 | 5.2 |
| 0 2 10 | 1.5617 | 59.11 | 4 | 210.6 | 3.0 | 25.7 | 2.3 |
| 4 6 2 | 1.5512 | 59.55 | 8 | 148.1 | 2.9 | 18.6 | 2.4 |
| 1 9 4 | 1.5509 | 59.56 | 8 | 184.6 | 4.5 | 29.4 | 6.0 |
| 0 10 1 | 1.5426 | 59.91 | 4 | 210.9 | 2.9 | 37.9 | 4.9 |
| 3 3 8 | 1.5253 | 60.67 | 8 | 113.7 | 1.6 | 20.2 | 2.8 |
| 0 10 2 | 1.5214 | 60.84 | 4 | 227.5 | 3.3 | 49.2 | 8.1 |
| 3 5 7 | 1.5119 | 61.26 | 8 | 97.8 | 1.2 | 23.1 | 3.5 |
| 1 5 9 | 1.5105 | 61.32 | 8 | 189.6 | 4.5 | 31.7 | 6.7 |
| 2 4 9 | 1.4945 | 62.05 | 8 | 15.9 | 0.0 | 24.4 | 3.9 |
| 0 10 3 | 1.4879 | 62.36 | 4 | 144.7 | 1.3 | 27.5 | 2.5 |
| 2 0 10 | 1.4811 | 62.68 | 4 | 321.6 | 6.1 | 69.0 | 15.3 |
| 5 1 4 | 1.4780 | 62.82 | 8 | 103.4 | 1.3 | 21.6 | 3.0 |
| 4 6 4 | 1.4699 | 63.21 | 8 | 126.8 | 1.9 | 28.6 | 5.2 |
| 5 3 3 | 1.4688 | 63.26 | 8 | 133.2 | 2.1 | 26.0 | 4.3 |
| 2 6 8 | 1.4679 | 63.31 | 8 | 59.5 | 0.4 | 21.6 | 3.0 |
| 2 8 6 | 1.4578 | 63.79 | 8 | 159.5 | 2.9 | 27.7 | 4.8 |
| 1 7 8 | 1.4566 | 63.86 | 8 | 108.8 | 1.3 | 17.8 | 2.0 |
| 3 9 0 | 1.4467 | 64.34 | 4 | 296.1 | 4.9 | 53.8 | 8.9 |
| 3 9 1 | 1.4407 | 64.64 | 8 | 135.8 | 2.0 | 25.2 | 3.9 |
| 3 7 6 | 1.4341 | 64.98 | 8 | 323.7 | 11.5 | 50.8 | 15.8 |
| 0 2 11 | 1.4248 | 65.46 | 4 | 190.7 | 2.0 | 24.0 | 1.7 |
| 3 9 2 | 1.4234 | 65.53 | 8 | 213.4 | 4.9 | 39.9 | 9.6 |
| 3 3 9 | 1.4189 | 65.76 | 8 | 245.2 | 6.4 | 41.7 | 10.4 |
| 4 6 5 | 1.4167 | 65.87 | 8 | 150.4 | 2.4 | 39.7 | 9.4 |
| 5 5 1 | 1.4161 | 65.91 | 8 | 134.7 | 1.9 | 26.7 | 4.3 |
| 4 0 8 | 1.4117 | 66.14 | 4 | 302.1 | 4.8 | 56.5 | 9.5 |
| 4 4 7 | 1.4012 | 66.70 | 8 | 351.0 | 12.8 | 61.7 | 22.4 |
| 4 8 0 | 1.3915 | 67.22 | 4 | 100.2 | 0.5 | 36.7 | 3.9 |
| 0 8 8 | 1.3892 | 67.35 | 4 | 264.2 | 3.5 | 30.4 | 2.7 |
| 1 11 1 | 1.3824 | 67.73 | 8 | 139.3 | 2.0 | 23.1 | 3.1 |
| 4 8 2 | 1.3708 | 68.38 | 8 | 356.7 | 12.5 | 66.2 | 24.9 |
| 5 1 6 | 1.3654 | 68.69 | 8 | 87.0 | 0.7 | 19.4 | 2.1 |
| 3 1 10 | 1.3632 | 68.82 | 8 | 249.8 | 6.1 | 41.7 | 9.8 |
| 3 9 4 | 1.3599 | 69.01 | 8 | 160.4 | 2.5 | 23.7 | 3.2 |
| 4 6 6 | 1.3590 | 69.06 | 8 | 84.1 | 0.7 | 19.7 | 2.2 |

### Limits

As a test, six supercells were drawn from the harmonic phonons' own distribution of displacements, with zero-point motion. This is the rms force that the harmonic constants miss in them, as a share of the whole, at the first of 100, 300 and 600 K where it passes 40%. The test's supercell is smaller than the phonons', and has harmonic constants of its own. A large share need not shift an element's mean frequency much.

| T (K) | All atoms of S8 | F | S | Cs | Re |
| --- | --- | --- | --- | --- | --- |
| 300 | 24% | 46% | 24% | 38% | 16% |

Texture, absorption, anomalous scattering and diffuse scattering are left out. For F in S8 46% of the rms force isn't harmonic at 300 K, so that element's motion is rough from there. No separate long-range electric term is added to the phonons, so the splitting of longitudinal from transverse optical modes is missing at Γ and rough near it.

## Local structure and the atoms' vibrations of polymorph S8

The phonons here are calculated in the learned interatomic potential that was used for the structure search.

Total scattering and X-ray absorption fine structure see distances between atoms, blurred by vibration. Neighbours tend to move together, so the blur is less than their separate motions would give. For two atoms joined by the unit vector d, the mean square relative displacement is σ² = d·U₁·d + d·U₂·d − 2⟨(d·u₁)(d·u₂)⟩, where U is an atom's own mean square displacement and the last term is summed over all the phonons with their phases.

### Polymorph S8

The phonons are the learned potential's, from a supercell of 1536 atoms and a mesh of 10×10×4 wave vectors. Distances are those of its static structure, with no thermal expansion.

#### Near contacts

Each row is a set of contacts that symmetry makes equal, in the first shell of its two elements. Two elements are listed if their shortest distance is within 1.25 times the larger of their nearest-neighbour distances. A shell ends at the widest gap in their distances that begins within 1.35 times the shortest. σ² is in Å². The last column is the share of the two atoms' separate motion at 300 K that their moving together removes.

| Pair | Length (Å) | In the primitive cell | σ² at 20 K | σ² at 100 K | σ² at 200 K | σ² at 300 K | σ² at 450 K | σ² at 600 K | Correlation |
| --- | --- | --- | --- | --- | --- | --- | --- | --- | --- |
| Cs–F | 2.850 | 4 | 0.0058 | 0.0077 | 0.0122 | 0.0174 | 0.0254 | 0.0336 | 59% |
| Cs–F | 2.869 | 4 | 0.0058 | 0.0077 | 0.0122 | 0.0173 | 0.0253 | 0.0335 | 57% |
| Cs–F | 2.993 | 4 | 0.0074 | 0.0112 | 0.0190 | 0.0275 | 0.0406 | 0.0538 | 41% |
| Cs–F | 3.002 | 4 | 0.0083 | 0.0135 | 0.0236 | 0.0344 | 0.0509 | 0.0676 | 35% |
| Cs–F | 3.005 | 4 | 0.0077 | 0.0117 | 0.0201 | 0.0291 | 0.0430 | 0.0570 | 42% |
| Cs–F | 3.126 | 4 | 0.0095 | 0.0172 | 0.0310 | 0.0456 | 0.0677 | 0.0899 | 16% |
| Cs–S | 3.393 | 4 | 0.0045 | 0.0069 | 0.0118 | 0.0170 | 0.0251 | 0.0332 | 60% |
| Cs–S | 3.417 | 4 | 0.0048 | 0.0073 | 0.0125 | 0.0182 | 0.0269 | 0.0356 | 61% |
| Cs–S | 3.482 | 4 | 0.0050 | 0.0081 | 0.0141 | 0.0205 | 0.0304 | 0.0403 | 49% |
| Cs–S | 3.491 | 4 | 0.0055 | 0.0094 | 0.0168 | 0.0245 | 0.0363 | 0.0482 | 59% |
| Cs–S | 3.503 | 4 | 0.0056 | 0.0097 | 0.0173 | 0.0253 | 0.0375 | 0.0498 | 51% |
| Cs–S | 3.533 | 4 | 0.0049 | 0.0097 | 0.0176 | 0.0257 | 0.0382 | 0.0507 | 45% |
| Cs–S | 3.535 | 4 | 0.0056 | 0.0096 | 0.0170 | 0.0249 | 0.0369 | 0.0490 | 44% |
| Cs–S | 3.592 | 4 | 0.0049 | 0.0092 | 0.0165 | 0.0242 | 0.0359 | 0.0477 | 39% |
| Cs–S | 3.597 | 4 | 0.0052 | 0.0090 | 0.0159 | 0.0231 | 0.0343 | 0.0455 | 42% |
| Cs–S | 3.638 | 4 | 0.0053 | 0.0088 | 0.0155 | 0.0227 | 0.0336 | 0.0446 | 41% |
| Cs–S | 3.658 | 4 | 0.0056 | 0.0125 | 0.0232 | 0.0341 | 0.0508 | 0.0675 | 27% |
| Cs–S | 3.704 | 4 | 0.0052 | 0.0120 | 0.0223 | 0.0328 | 0.0488 | 0.0649 | 18% |
| Cs–S | 3.720 | 4 | 0.0072 | 0.0168 | 0.0314 | 0.0465 | 0.0693 | 0.0922 | 33% |
| Cs–S | 3.758 | 4 | 0.0070 | 0.0157 | 0.0292 | 0.0432 | 0.0644 | 0.0856 | 26% |
| Cs–S | 3.833 | 4 | 0.0087 | 0.0219 | 0.0416 | 0.0618 | 0.0922 | 0.1227 | 13% |
| Cs–S | 3.898 | 4 | 0.0065 | 0.0168 | 0.0317 | 0.0470 | 0.0700 | 0.0932 | 9% |
| Cs–S | 3.973 | 4 | 0.0064 | 0.0174 | 0.0331 | 0.0490 | 0.0731 | 0.0973 | 3% |
| Cs–S | 4.131 | 4 | 0.0110 | 0.0328 | 0.0635 | 0.0946 | 0.1415 | 0.1884 | −12% |
| Re–S | 2.194 | 4 | 0.0014 | 0.0014 | 0.0016 | 0.0018 | 0.0024 | 0.0030 | 94% |
| Re–S | 2.205 | 4 | 0.0014 | 0.0014 | 0.0016 | 0.0019 | 0.0025 | 0.0031 | 93% |
| Re–S | 2.206 | 4 | 0.0014 | 0.0015 | 0.0016 | 0.0019 | 0.0025 | 0.0031 | 93% |
| Re–Re | 2.348 | 2 | 0.0007 | 0.0008 | 0.0010 | 0.0014 | 0.0020 | 0.0026 | 94% |

Where a shell is narrow, a measurement sees its thermal σ² and the static variance of its lengths added together. By kind, and split at any gap of over 0.2 Å, these are:

| Pair | Contacts in the primitive cell | Mean length (Å) | Static variance (Å²) | Thermal σ² at 20 K (Å²) | At 300 K | Range of lengths (Å) | Range of σ² at 300 K |
| --- | --- | --- | --- | --- | --- | --- | --- |
| Cs–F | 24 | 2.974 | 0.0086 | 0.0074 | 0.0285 | 2.850 to 3.126 | 0.0173 to 0.0456 |
| Cs–S | 72 | 3.659 | 0.0376 | 0.0060 | 0.0353 | 3.393 to 4.131 | 0.0170 to 0.0946 |
| Re–S | 12 | 2.202 | 0.0000 | 0.0014 | 0.0019 | 2.194 to 2.206 | 0.0018 to 0.0019 |
| Re–Re | 2 | 2.348 | 0.0000 | 0.0007 | 0.0014 | 2.348 to 2.348 | 0.0014 to 0.0014 |

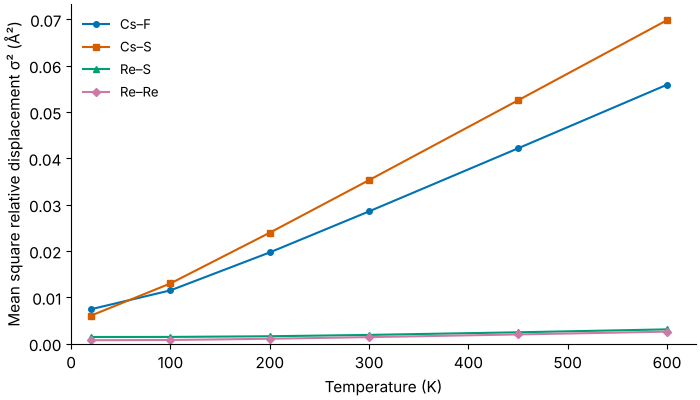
The mean σ² of each kind of near contact in S8. A stiff bond has a small value that rises slowly.

#### Pair distribution

Every pair within 13.5 Å adds a Gaussian of variance σ² at its distance. With ρᵢⱼ(r) the pairs of two elements per Å and per atom, each counted from both of its atoms, ρ the atoms per Å³ and w an element's weight, G(r) = Σ wᵢ·wⱼ·ρᵢⱼ(r)/(⟨w⟩²·r) − 4πr·ρ. Here ρ = 1/29.571. For X-rays w is taken as the atomic number, and for neutrons it is the natural element's scattering length in pymatgen's table. At 300 K, in 1/Å²:

| r (Å) | X-rays | neutrons |
| --- | --- | --- |
| 1.20 | −0.51 | −0.51 |
| 1.30 | −0.55 | −0.55 |
| 1.40 | −0.59 | −0.59 |
| 1.50 | −0.64 | −0.64 |
| 1.60 | −0.68 | −0.68 |
| 1.70 | −0.72 | −0.72 |
| 1.80 | −0.76 | −0.76 |
| 1.90 | −0.81 | −0.81 |
| 2.00 | −0.85 | −0.85 |
| 2.10 | −0.70 | −0.66 |
| 2.20 | 1.78 | 2.38 |
| 2.30 | 0.26 | 0.14 |
| 2.40 | −0.15 | −0.28 |
| 2.50 | −1.05 | −1.03 |
| 2.60 | −1.05 | −0.93 |
| 2.70 | −0.99 | −0.60 |
| 2.80 | −0.88 | −0.12 |
| 2.90 | −0.84 | 0.13 |
| 3.00 | −0.91 | −0.03 |
| 3.10 | −1.00 | −0.36 |
| 3.20 | −0.97 | −0.56 |
| 3.30 | −0.70 | −0.46 |
| 3.40 | −0.20 | −0.05 |
| 3.50 | 0.60 | 0.76 |
| 3.60 | 1.18 | 1.31 |
| 3.70 | 1.31 | 1.18 |
| 3.80 | 1.48 | 0.99 |
| 3.90 | 1.65 | 0.89 |
| 4.00 | 1.47 | 0.69 |
| 4.10 | 0.91 | 0.24 |
| 4.20 | 0.35 | −0.21 |
| 4.30 | −0.04 | −0.53 |
| 4.40 | −0.24 | −0.68 |
| 4.50 | −0.27 | −0.69 |
| 4.60 | −0.20 | −0.61 |
| 4.70 | −0.20 | −0.55 |
| 4.80 | −0.40 | −0.57 |
| 4.90 | −0.70 | −0.58 |
| 5.00 | −0.84 | −0.49 |
| 5.10 | −0.71 | −0.32 |
| 5.20 | −0.32 | −0.16 |
| 5.30 | 0.17 | −0.02 |
| 5.40 | 0.53 | 0.10 |
| 5.50 | 0.54 | 0.10 |
| 5.60 | 0.28 | −0.03 |
| 5.70 | 0.07 | −0.10 |
| 5.80 | 0.13 | 0.10 |
| 5.90 | 0.40 | 0.52 |
| 6.00 | 0.62 | 0.89 |
| 6.10 | 0.54 | 0.99 |
| 6.20 | 0.17 | 0.79 |
| 6.30 | −0.31 | 0.40 |
| 6.40 | −0.71 | −0.03 |
| 6.50 | −0.95 | −0.40 |
| 6.60 | −1.01 | −0.57 |
| 6.70 | −0.92 | −0.52 |
| 6.80 | −0.71 | −0.34 |
| 6.90 | −0.45 | −0.18 |
| 7.00 | −0.23 | −0.14 |
| 7.10 | −0.07 | −0.17 |
| 7.20 | 0.08 | −0.17 |
| 7.30 | 0.25 | −0.12 |
| 7.40 | 0.28 | −0.16 |
| 7.50 | 0.06 | −0.33 |
| 7.60 | −0.18 | −0.45 |
| 7.70 | −0.16 | −0.32 |
| 7.80 | 0.04 | −0.03 |
| 7.90 | 0.16 | 0.15 |
| 8.00 | 0.11 | 0.12 |

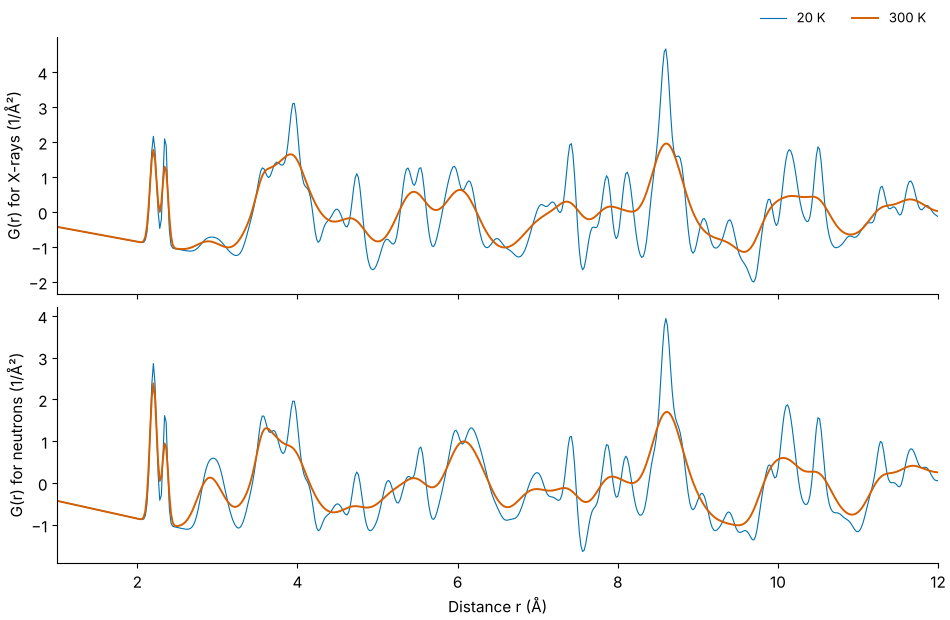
The reduced pair distribution function of S8 at 20 and 300 K, weighted for X-rays and for neutrons. The peaks' widths come from harmonic vibration alone, with no instrument's blur.

#### Kinetic energies and isotopes

An atom's kinetic energy K is half of its share of every mode's energy, and its mean force constant is its mass times its mean square angular frequency. K exceeds the classical 3kT/2 by an amount that, when hot, goes as the force constant over the mass, so among one element's sites the stiffest draws the heavy isotopes most. Modes too soft to count elsewhere are given their classical energy here. For a nominal isotope one unit heavier than the element's mean mass m, whether or not it has one, ln β = (K/kT − 3/2)/(m + 1), to first order in the mass. For the first site below at 300 K that is (40.757/25.852 − 1.5)/(19.00 + 1) = 3.83×10⁻³. Between two phases at equilibrium the difference of their 1000 ln β is the vibrational part of the fractionation, per thousand. In the heaviest elements the nucleus's size matters more.

| Element | Atoms | Nearest neighbour (Å) | K at 20 K (meV) | K at 300 K | K at 600 K | Force constant (N/m) | 1000 ln β at 300 K | At 600 K |
| --- | --- | --- | --- | --- | --- | --- | --- | --- |
| F | 4 | 2.850 | 14.835 | 40.757 | 78.555 | 30 | 3.83 | 0.97 |
| S | 4 | 2.194 | 22.106 | 44.046 | 80.300 | 142 | 6.16 | 1.61 |
| S | 4 | 2.205 | 20.164 | 43.505 | 80.020 | 127 | 5.53 | 1.44 |
| S | 4 | 2.206 | 21.428 | 43.764 | 80.149 | 134 | 5.83 | 1.52 |
| Cs | 2 | 3.126 | 5.976 | 39.100 | 77.718 | 34 | 0.09 | 0.02 |
| Cs | 2 | 2.850 | 6.277 | 39.162 | 77.749 | 41 | 0.11 | 0.03 |
| Cs | 2 | 2.993 | 5.661 | 39.069 | 77.702 | 31 | 0.08 | 0.02 |
| Cs | 2 | 2.869 | 7.070 | 39.258 | 77.797 | 51 | 0.14 | 0.03 |
| Cs | 2 | 3.005 | 5.688 | 39.084 | 77.710 | 32 | 0.09 | 0.02 |
| Cs | 2 | 3.002 | 5.858 | 39.083 | 77.709 | 32 | 0.09 | 0.02 |
| Re | 4 | 2.194 | 15.789 | 42.075 | 79.265 | 511 | 0.68 | 0.18 |

### Limits

As a test, six supercells were drawn from the harmonic phonons' own distribution of displacements, with zero-point motion. This is the rms force that the harmonic constants miss in them, as a share of the whole, at the first of 100, 300 and 600 K where it passes 40%. The test's supercell is smaller than the phonons', and has harmonic constants of its own. A large share need not shift an element's mean frequency much.

| T (K) | All atoms of S8 | F | S | Cs | Re |
| --- | --- | --- | --- | --- | --- |
| 300 | 24% | 46% | 24% | 38% | 16% |

The motion is harmonic, so the peaks are symmetric. These values have no error bar of their own. For F in S8 46% of the rms force isn't harmonic at 300 K, so that element's motion is rough from there. No separate long-range electric term is added to the phonons, so the splitting of longitudinal from transverse optical modes is missing at Γ and rough near it.

## Optical properties of Cs3ReS3F in polymorph S8

It is one ordered structure, in space group Cmc21.

#### Set-up

The cell has 32 atoms, and these vectors in Å, which fix the axes x, y and z and all fractional coordinates: a₁ = (-7.9114, 0.0000, 0.0000); a₂ = (-3.9557, 7.6578, 0.0000); a₃ = (0.0000, 0.0000, -15.8410). The ground state is that of r²SCAN+rVV10 in VASP, at 600 eV on a 3×2×1 mesh, with 268 valence electrons.

```
       N       E                     dE             d eps       ncg     rms          rms(c)
DAV:   1    -0.684101129386E+03   -0.68410E+03   -0.88433E+00  1560   0.106E+01    0.358E+01
DAV:   2    -0.683987420878E+03    0.11371E+00   -0.73944E-01  1936   0.463E+00    0.303E+01
DAV:   3    -0.684357244339E+03   -0.36982E+00   -0.10238E+00  1608   0.377E+00    0.961E+00
DAV:   4    -0.684060312351E+03    0.29693E+00   -0.86808E-01  1664   0.374E+00    0.554E+00
DAV:   5    -0.683956496157E+03    0.10382E+00   -0.20081E-01  1648   0.179E+00    0.248E+00
DAV:   6    -0.683958666619E+03   -0.21705E-02   -0.44243E-02  1880   0.841E-01    0.182E+00
DAV:   7    -0.683958935980E+03   -0.26936E-03   -0.36102E-03  1824   0.193E-01    0.455E-01
DAV:   8    -0.683958978078E+03   -0.42098E-04   -0.46230E-04  1912   0.939E-02    0.310E-01
DAV:   9    -0.683958947077E+03    0.31001E-04   -0.85114E-05  1520   0.334E-02    0.161E-01
DAV:  10    -0.683958940413E+03    0.66643E-05   -0.48380E-05  1312   0.331E-02
   1 F= -.68395894E+03 E0= -.68395894E+03  d E =-.647202E-47
```

Its density was then held while many empty bands were found on other meshes. ε₂ is the sum of the squared dipoles of all the vertical transitions at each energy, integrated by tetrahedra, and ε₁ follows from it by the Kramers–Kronig relation. This treats electrons and holes as independent, so it has no excitons, no local fields and no transitions that need a phonon. These are the optical run's main settings.

```
ENCUT = 600
NBANDS = 404
ISMEAR = -5
SIGMA = 0.03
METAGGA = R2SCAN
LUSE_VDW = True
BPARAM = 11.95
CPARAM = 0.0093
ICHARG = 11
LOPTICS = True
OMEGAMAX = 120
NEDOS = 12001
CSHIFT = 1e-06
```

#### Convergence

On the 3×3×1 mesh VASP's real part begins with the static tensor:

```
  frequency dependent      REAL DIELECTRIC FUNCTION (independent particle, no local field effects) density-density
     E(ev)        X           Y           Z          XY          YZ          ZX
    0.000000    5.653791    5.158159    5.228430    0.000000    0.000000    0.000000
```

On the 4×4×2 mesh VASP's real part begins with the static tensor:

```
  frequency dependent      REAL DIELECTRIC FUNCTION (independent particle, no local field effects) density-density
     E(ev)        X           Y           Z          XY          YZ          ZX
    0.000000    5.549902    5.052292    5.157750    0.000000   -0.000000    0.000000
```

| Mesh | Distinct points | Bands | Complete to (eV) | Least direct gap (eV) | ε₁(0) along x | Along y | Along z | Mean |
| --- | --- | --- | --- | --- | --- | --- | --- | --- |
| 3×3×1 | 4 | 408 | 18.88 | 1.425 | 5.654 | 5.158 | 5.228 | 5.347 |
| 4×4×2 | 14 | 416 | 19.22 | 1.432 | 5.550 | 5.052 | 5.158 | 5.253 |

A run is complete up to its top band's lowest level, measured from the valence top. VASP rounds the number of bands up to suit its processors, so two meshes can have unlike numbers. The finer mesh is the one used from here on. As a check, the static limit was also summed directly from the dipoles at the mesh's points, as ε = 1 + (8π e²/V) Σ w r²/ΔE, where r² is the squared dipole as a mean over x, y and z, with e² = 14.400 eV Å, V = 959.71 Å³ and w each point's weight with its spins. That gives 5.262, against 5.253 from VASP. Up to 16 eV, where both runs are complete, this sum is 5.030 on the coarser mesh and 5.034 on the finer. The table shows how this sum and the oscillator strengths build up with the transitions' energy.

| Up to (eV) | ε₁(0) so far | Electrons' worth of strength |
| --- | --- | --- |
| 2 | 1.301 | 0.62 |
| 3 | 1.646 | 2.06 |
| 4 | 2.601 | 9.52 |
| 5 | 2.982 | 14.63 |
| 6 | 3.216 | 19.69 |
| 7 | 3.574 | 30.09 |
| 8 | 3.902 | 42.72 |
| 9 | 4.110 | 53.16 |
| 10 | 4.281 | 63.87 |
| 12 | 4.499 | 82.03 |
| 14 | 4.792 | 116.80 |
| 16 | 5.034 | 154.26 |
| 18 | 5.156 | 178.42 |
| 20 | 5.203 | 190.03 |
| 22 | 5.229 | 198.12 |
| 24 | 5.243 | 203.16 |
| 26 | 5.250 | 205.95 |
| 28 | 5.253 | 207.78 |
| 30 | 5.254 | 208.00 |
| all | 5.262 | 221.58 |

A complete set of bands would give about the cell's 268 electrons, so 46 are missing, all in transitions above 19.22 eV. One electron's strength at the energy ΔE adds (4π e² ħ²/mV)/ΔE² = 1.44 eV²/ΔE² to the static permittivity. So the permittivity here is too low, by at most 46 × 1.44/19.22² = 0.18, and by less as far as those transitions lie higher.

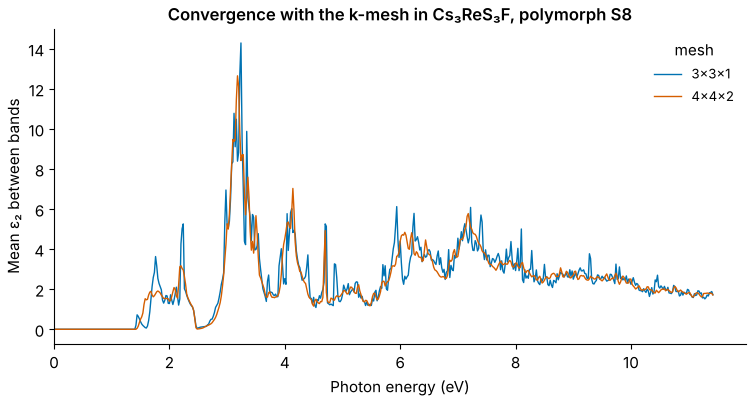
The mean ε₂ of transitions between bands on each k-mesh, as calculated, with no shift and no further smoothing.

#### The gap

The band edges were sought on the finer mesh and in a further run at the held density, at Γ and at the band edges' own points. These are VASP's levels in eV round the gap, where the edges and the least direct gap lie.

```
 k-point     2 :       0.5000    0.5000    0.0000
  band No.  band energies     occupation
    133       3.2297      2.00000
    134       3.2365      2.00000
    135       4.7141      0.00000
    136       4.7819      0.00000
 k-point     3 :       0.0000    0.0000    0.0000
  band No.  band energies     occupation
    133       2.8821      2.00000
    134       2.9412      2.00000
    135       4.4380      0.00000
    136       4.8744      0.00000
 k-point     1 :       0.2500    0.0000    0.0000
  band No.  band energies     occupation
    133       3.0653      2.00000
    134       3.1105      2.00000
    135       4.5428      0.00000
    136       4.8717      0.00000
```

So r²SCAN+rVV10 has the valence top at (0.5, 0.5, 0) and the conduction bottom at Γ, and its gap is 4.4380 − 3.2365 = 1.201 eV. The least direct gap is 1.432 eV, at (0.25, 0, 0).

A semilocal functional tends to make gaps too narrow, so the levels were calculated again in the hybrid HSE06. A gap needs fewer k-points than a spectrum does. It was run at 500 eV on a 3×2×1 mesh, with the band edges' own points added at no weight where the mesh lacks them. r²SCAN was run first with the same settings and no rVV10, to give the starting orbitals and a gap to compare with.

```
 k-point     5 :       0.5000    0.5000    0.0000
  band No.  band energies     occupation
    129       2.9182      2.00000
    130       2.9258      2.00000
    131       4.3984      0.00000
    132       4.4614      0.00000
 k-point     1 :       0.0000    0.0000    0.0000
  band No.  band energies     occupation
    129       2.5736      2.00000
    130       2.6334      2.00000
    131       4.1290      0.00000
    132       4.5569      0.00000
 k-point     2 :       0.3333    0.0000    0.0000
  band No.  band energies     occupation
    129       2.8355      2.00000
    130       2.8687      2.00000
    131       4.2908      0.00000
    132       4.5429      0.00000
```

Its gap is 4.1290 − 2.9258 = 1.203 eV, and its least direct gap among these few points 1.422 eV. The hybrid then took these settings and cycles.

```
ENCUT = 500
NBANDS = 160
GGA = PE
LHFCALC = True
HFSCREEN = 0.20787
PRECFOCK = Fast
```

```
       N       E                     dE             d eps       ncg     rms          rms(c)
DAV:   1    -0.208062587315E+03   -0.20806E+03   -0.48631E+00  2464   0.102E+01    0.342E+01
DAV:   2    -0.208064359375E+03   -0.17721E-02   -0.48931E-01  2832   0.488E+00    0.363E+01
DAV:   3    -0.208061214329E+03    0.31450E-02   -0.72437E-02  2944   0.198E+00    0.286E+01
DAV:   4    -0.208058952234E+03    0.22621E-02   -0.12786E-02  2640   0.555E-01    0.220E+01
DAV:   5    -0.208055980348E+03    0.29719E-02   -0.41418E-03  1840   0.264E-01    0.167E+01
DAV:   6    -0.208055569426E+03    0.41092E-03   -0.27269E-03  1792   0.263E-01    0.127E+01
DAV:   7    -0.208055411152E+03    0.15827E-03   -0.65640E-04  1040   0.319E-01
   1 F= -.20805541E+03 E0= -.20805541E+03  d E =-.278787E-11
```

These are its levels at every point that was run.

```
 k-point     1 :       0.0000    0.0000    0.0000
  band No.  band energies     occupation
    129       2.1916      2.00000
    130       2.2500      2.00000
    131       4.3276      0.00000
    132       4.7864      0.00000
 k-point     2 :       0.3333    0.0000    0.0000
  band No.  band energies     occupation
    129       2.4685      2.00000
    130       2.4994      2.00000
    131       4.5012      0.00000
    132       4.7533      0.00000
 k-point     3 :       0.0000    0.5000    0.0000
  band No.  band energies     occupation
    129       2.2666      2.00000
    130       2.3245      2.00000
    131       4.5068      0.00000
    132       4.6708      0.00000
 k-point     4 :       0.3333    0.5000    0.0000
  band No.  band energies     occupation
    129       2.4870      2.00000
    130       2.5118      2.00000
    131       4.5838      0.00000
    132       4.7351      0.00000
 k-point     5 :       0.5000    0.5000    0.0000
  band No.  band energies     occupation
    129       2.5537      2.00000
    130       2.5587      1.99999
    131       4.6289      0.00000
    132       4.6605      0.00000
```

The valence top lies at (0.5, 0.5, 0) and the conduction bottom at Γ, so the gap is 4.3276 − 2.5587 = 1.769 eV. Among these points the least direct gap is 2.002 eV, at (0.333, 0, 0). At the same settings the hybrid thus changes the gap by +0.566 eV. Those settings, with no rVV10, a lower cutoff and fewer points, take the gap from r²SCAN+rVV10's 1.201 to 1.203 eV, which no error bar here covers. Against the gap of the spectrum's own bands, HSE06's lies 1.7689 − 1.2015 = 0.5674 eV higher. Moving all their empty levels up by that puts their least direct gap at 1.432 + 0.567 = 2.00 eV.

For an error bar both were run again on a 2×2×1 mesh. First r²SCAN, then HSE06:

```
 k-point     2 :       0.5000    0.0000    0.0000
  band No.  band energies     occupation
    129       2.9193      2.00000
    130       2.9270      2.00000
    131       4.3987      0.00000
    132       4.4617      0.00000
 k-point     1 :       0.0000    0.0000    0.0000
  band No.  band energies     occupation
    129       2.5746      2.00000
    130       2.6345      2.00000
    131       4.1292      0.00000
    132       4.5572      0.00000
```

```
 k-point     2 :       0.5000    0.0000    0.0000
  band No.  band energies     occupation
    129       2.5528      2.00000
    130       2.5579      2.00000
    131       4.6292      0.00000
    132       4.6618      0.00000
 k-point     1 :       0.0000    0.0000    0.0000
  band No.  band energies     occupation
    129       2.1929      2.00000
    130       2.2512      2.00000
    131       4.3279      0.00000
    132       4.7867      0.00000
```

Here the gaps are 4.1292 − 2.9270 = 1.202 eV and 4.3279 − 2.5579 = 1.770 eV, so the hybrid's change is +0.568 eV. HSE06's gaps on the two meshes differ by |1.7689 − 1.7700| = 0.0011 eV.

Heavy atoms' orbitals make up part of the band edges, so r²SCAN was also run with spinors and spin–orbit coupling, self-consistently on a 2×2×1 mesh with the band edges' own points added. Without the coupling it gave edges that are already printed above. These are the edges with it, where each level holds one electron.

```
 k-point     2 :       0.5000    0.0000    0.0000
  band No.  band energies     occupation
    257       2.9149      1.00000
    258       2.9149      1.00000
    259       2.9552      1.00000
    260       2.9552      1.00000
    261       4.2925      0.00000
    262       4.2925      0.00000
    263       4.4012      0.00000
    264       4.4012      0.00000
 k-point     1 :       0.0000    0.0000    0.0000
  band No.  band energies     occupation
    257       2.6145      1.00000
    258       2.6145      1.00000
    259       2.6636      1.00000
    260       2.6636      1.00000
    261       4.0966      0.00000
    262       4.0966      0.00000
    263       4.4877      0.00000
    264       4.4877      0.00000
```

The gap goes from 4.1292 − 2.9270 = 1.202 eV to 4.0966 − 2.9552 = 1.141 eV, a change of -0.061 eV. Added to HSE06's gap, that gives 1.71 eV. The spectrum below leaves the coupling out.

#### Which transitions are allowed

A transition's oscillator strength along an axis is f = ΔE |r|² / (ħ²/2m), with r the dipole between its two states, read from VASP's file WAVEDER. It is added up over degenerate levels, for one spin. ħ²/2m is 3.810 eV Å². Here and below, physical constants are CODATA's. V1 is the highest filled band and C1 the lowest empty one. Here a transition counts as allowed if f reaches 0.05 along some axis, as forbidden if it stays under 0.001, and as weak in between. These are the lowest at the points of the further run, among those from at most the 11 highest filled bands to at most the 7 lowest empty ones, with r²SCAN+rVV10's own energies.

At (0.25, 0, 0):

| ΔE (eV) | From | To | r² along x, y, z (Å²) | f along x | f along y | f along z | Kind |
| --- | --- | --- | --- | --- | --- | --- | --- |
| 1.432 | V1 (Re d 58% and S p 32%) | C1 (Re d 67% and S p 17%) | 0.0860, 0.0045, 0.1166 | 0.0323 | 0.0017 | 0.0438 | weak |
| 1.477 | V2 (Re d 59% and S p 31%) | C1 (Re d 67% and S p 17%) | 0.0022, 0.0018, 0.0148 | 0.0008 | 0.0007 | 0.0057 | weak |
| 1.667 | V3 (Re d 63% and S p 28%) | C1 (Re d 67% and S p 17%) | 0.0236, 0.0000, 0.0012 | 0.0103 | 0.0000 | 0.0005 | weak |
| 1.678 | V4 (Re d 62% and S p 28%) | C1 (Re d 67% and S p 17%) | 0.0106, 0.0090, 0.0021 | 0.0047 | 0.0040 | 0.0009 | weak |
| 1.761 | V1 (Re d 58% and S p 32%) | C2 (Re d 67% and S p 22%) | 0.0309, 0.0029, 0.0017 | 0.0143 | 0.0014 | 0.0008 | weak |
| 1.806 | V2 (Re d 59% and S p 31%) | C2 (Re d 67% and S p 22%) | 0.1576, 0.0119, 0.0153 | 0.0747 | 0.0057 | 0.0073 | allowed |
| 1.870 | V1 (Re d 58% and S p 32%) | C3 (Re d 76% and S p 17%) | 0.4954, 0.0018, 0.0004 | 0.2431 | 0.0009 | 0.0002 | allowed |
| 1.893 | V1 (Re d 58% and S p 32%) | C4 (Re d 77% and S p 18%) | 0.0532, 0.0099, 0.0011 | 0.0265 | 0.0049 | 0.0006 | weak |
| 1.915 | V2 (Re d 59% and S p 31%) | C3 (Re d 76% and S p 17%) | 0.0232, 0.0003, 0.0001 | 0.0116 | 0.0002 | 0.0000 | weak |
| 1.938 | V2 (Re d 59% and S p 31%) | C4 (Re d 77% and S p 18%) | 0.3775, 0.0057, 0.0052 | 0.1920 | 0.0029 | 0.0026 | allowed |
| 1.955 | V1 (Re d 58% and S p 32%) | C5 (Re d 72% and S p 20%) | 0.0334, 0.0108, 0.0000 | 0.0171 | 0.0055 | 0.0000 | weak |
| 1.996 | V3 (Re d 63% and S p 28%) | C2 (Re d 67% and S p 22%) | 0.0021, 0.0002, 0.0020 | 0.0011 | 0.0001 | 0.0010 | weak |

At (0.5, 0.5, 0):

| ΔE (eV) | From | To | r² along x, y, z (Å²) | f along x | f along y | f along z | Kind |
| --- | --- | --- | --- | --- | --- | --- | --- |
| 1.478 | V1 (Re d 56% and S p 33%) | C1 (Re d 66% and S p 21%) | 0.0000, 0.0000, 0.0347 | 0.0000 | 0.0000 | 0.0135 | weak |
| 1.484 | V2 (Re d 57% and S p 34%) | C1 (Re d 66% and S p 21%) | 0.0087, 0.0041, 0.0000 | 0.0034 | 0.0016 | 0.0000 | weak |
| 1.545 | V1 (Re d 56% and S p 33%) | C2 (Re d 77% and S p 14%) | 1.0796, 0.0460, 0.0000 | 0.4379 | 0.0187 | 0.0000 | allowed |
| 1.552 | V2 (Re d 57% and S p 34%) | C2 (Re d 77% and S p 14%) | 0.0000, 0.0000, 0.0017 | 0.0000 | 0.0000 | 0.0007 | forbidden |
| 1.614 | V1 (Re d 56% and S p 33%) | C3 (Re d 78% and S p 15%) | 0.0000, 0.0000, 0.0002 | 0.0000 | 0.0000 | 0.0001 | forbidden |
| 1.621 | V2 (Re d 57% and S p 34%) | C3 (Re d 78% and S p 15%) | 1.7679, 0.0330, 0.0000 | 0.7522 | 0.0141 | 0.0000 | allowed |
| 1.666 | V1 (Re d 56% and S p 33%) | C4 (Re d 72% and S p 19%) | 0.3538, 0.0021, 0.0000 | 0.1547 | 0.0009 | 0.0000 | allowed |
| 1.673 | V2 (Re d 57% and S p 34%) | C4 (Re d 72% and S p 19%) | 0.0000, 0.0000, 0.0002 | 0.0000 | 0.0000 | 0.0001 | forbidden |
| 1.770 | V3 (Re d 62% and S p 29%) | C1 (Re d 66% and S p 21%) | 0.0000, 0.0000, 0.0039 | 0.0000 | 0.0000 | 0.0018 | weak |
| 1.776 | V1 (Re d 56% and S p 33%) | C5 (Re d 76% and S p 17%) | 0.0381, 0.0020, 0.0000 | 0.0178 | 0.0009 | 0.0000 | weak |
| 1.783 | V2 (Re d 57% and S p 34%) | C5 (Re d 76% and S p 17%) | 0.0000, 0.0000, 0.0548 | 0.0000 | 0.0000 | 0.0256 | weak |
| 1.785 | V4 (Re d 63% and S p 29%) | C1 (Re d 66% and S p 21%) | 0.0171, 0.0021, 0.0000 | 0.0080 | 0.0010 | 0.0000 | weak |

At Γ:

| ΔE (eV) | From | To | r² along x, y, z (Å²) | f along x | f along y | f along z | Kind |
| --- | --- | --- | --- | --- | --- | --- | --- |
| 1.497 | V1 (Re d 61% and S p 28%) | C1 (Re d 66% and S p 16%) | 0.0000, 0.0000, 0.1817 | 0.0000 | 0.0000 | 0.0714 | allowed |
| 1.556 | V2 (Re d 63% and S p 28%) | C1 (Re d 66% and S p 16%) | 0.0000, 0.0000, 0.0000 | 0.0000 | 0.0000 | 0.0000 | forbidden |
| 1.638 | V3 (Re d 64% and S p 26%) | C1 (Re d 66% and S p 16%) | 0.0000, 0.0000, 0.0000 | 0.0000 | 0.0000 | 0.0000 | forbidden |
| 1.651 | V4 (Re d 63% and S p 26%) | C1 (Re d 66% and S p 16%) | 0.0000, 0.0456, 0.0000 | 0.0000 | 0.0198 | 0.0000 | weak |
| 1.933 | V1 (Re d 61% and S p 28%) | C2 (Re d 63% and S p 24%) | 0.0000, 0.0013, 0.0000 | 0.0000 | 0.0007 | 0.0000 | forbidden |
| 1.992 | V2 (Re d 63% and S p 28%) | C2 (Re d 63% and S p 24%) | 0.0000, 0.0000, 0.0325 | 0.0000 | 0.0000 | 0.0170 | weak |
| 2.075 | V3 (Re d 64% and S p 26%) | C2 (Re d 63% and S p 24%) | 0.0000, 0.0000, 0.0000 | 0.0000 | 0.0000 | 0.0000 | forbidden |
| 2.087 | V4 (Re d 63% and S p 26%) | C2 (Re d 63% and S p 24%) | 0.0000, 0.0000, 0.0006 | 0.0000 | 0.0000 | 0.0003 | forbidden |
| 2.143 | V1 (Re d 61% and S p 28%) | C3 (Re d 78% and S p 17%) | 0.0000, 0.0000, 0.0000 | 0.0000 | 0.0000 | 0.0000 | forbidden |
| 2.148 | V1 (Re d 61% and S p 28%) | C4 (Re d 77% and S p 18%) | 0.1661, 0.0000, 0.0000 | 0.0936 | 0.0000 | 0.0000 | allowed |
| 2.203 | V2 (Re d 63% and S p 28%) | C3 (Re d 78% and S p 17%) | 0.1240, 0.0000, 0.0000 | 0.0717 | 0.0000 | 0.0000 | allowed |
| 2.207 | V2 (Re d 63% and S p 28%) | C4 (Re d 77% and S p 18%) | 0.0000, 0.0000, 0.0000 | 0.0000 | 0.0000 | 0.0000 | forbidden |

The lowest transition, at (0.25, 0, 0), goes from Re d 58% and S p 32% to Re d 67% and S p 17%. It is weak, with f = 0.044 along z. The lowest allowed one at the points listed lies 0.065 eV higher, at Γ.

#### The spectrum

These are rows of VASP's imaginary part, every 0.1 eV and then every 0.5, on the 4×4×2 mesh, from just under the gap, before any shift.

```
  frequency dependent IMAGINARY DIELECTRIC FUNCTION (independent particle, no local field effects) density-density
     E(ev)      X         Y         Z        XY        YZ        ZX
    1.200000    0.000000    0.000000    0.000000    0.000000    0.000000    0.000000
    1.300000    0.000000    0.000000    0.000000    0.000000    0.000000    0.000000
    1.400000    0.000000    0.000000    0.000000    0.000000    0.000000    0.000000
    1.500000    1.076326    0.032458    0.409857    0.000000    0.000000    0.000000
    1.600000    3.621689    0.247293    0.553970    0.000000   -0.000000    0.000000
    1.700000    4.300391    0.396640    0.413621    0.000000    0.000000    0.000000
    1.800000    4.943947    0.345677    0.448172    0.000000   -0.000000    0.000000
    1.900000    3.748829    0.274105    0.532600    0.000000   -0.000000    0.000000
    2.000000    3.643868    0.197035    0.358438    0.000000    0.000000    0.000000
    2.100000    5.368307    0.351555    0.294215    0.000000    0.000000    0.000000
    2.200000    9.022057    0.226687    0.254159    0.000000    0.000000    0.000000
    2.300000    4.961366    0.063781    0.116496    0.000000    0.000000    0.000000
    2.400000    3.355137    0.021576    0.043927    0.000000    0.000000    0.000000
    2.500000    0.035449    0.010696    0.006075    0.000000    0.000000    0.000000
    2.600000    0.158423    0.063363    0.077902    0.000000   -0.000000    0.000000
    2.700000    0.328865    0.179140    0.207895    0.000000   -0.000000    0.000000
    2.800000    0.482141    0.907877    0.387277   -0.000000    0.000000    0.000000
    2.900000    0.803856    3.432074    0.684350   -0.000000    0.000000    0.000000
    3.000000    1.203834    6.997417    7.561650   -0.000000   -0.000000    0.000000
    3.100000    3.733444   12.794333   12.073232   -0.000000    0.000000    0.000000
    3.200000    6.583205   16.094599   14.467104   -0.000000    0.000000    0.000000
    3.300000    4.884884    8.588357    6.373117   -0.000000    0.000000    0.000000
    3.400000    4.814114    3.265152    6.342159    0.000000   -0.000000    0.000000
    3.500000    6.471007    0.517622   10.347665    0.000000    0.000000    0.000000
    3.600000    3.247204    0.436580    3.451455    0.000000   -0.000000    0.000000
    3.700000    2.146808    0.881997    1.730840    0.000000    0.000000    0.000000
    3.800000    1.174442    2.034948    1.591074   -0.000000    0.000000    0.000000
    3.900000    0.393517    1.805030    3.237781   -0.000000   -0.000000    0.000000
    4.000000    0.524625    6.577404    6.434239   -0.000000    0.000000    0.000000
    4.100000    0.454544    7.550619    6.940796   -0.000000    0.000000    0.000000
    4.200000    0.197869    5.124233    5.621159   -0.000000    0.000000    0.000000
    4.300000    0.171945    5.190865    2.533176   -0.000000   -0.000000    0.000000
    4.400000    0.148114    2.762010    2.344902   -0.000000    0.000000    0.000000
    4.500000    0.170106    1.406679    1.825407   -0.000000   -0.000000    0.000000
    4.600000    0.213253    1.532731    2.063257   -0.000000   -0.000000    0.000000
    4.700000   12.664116    1.966189    2.476036    0.000000    0.000000    0.000000
    4.800000    1.369167    1.479008    1.868514   -0.000000    0.000000    0.000000
    4.900000    2.114031    1.080172    1.800570    0.000000    0.000000    0.000000
    5.000000    2.482032    1.036189    1.929142    0.000000    0.000000    0.000000
    5.100000    2.687184    1.046211    1.622876    0.000000    0.000000    0.000000
    5.200000    2.881552    1.254704    1.521957    0.000000   -0.000000    0.000000
    5.300000    3.067521    1.091539    1.575400    0.000000    0.000000    0.000000
    5.400000    1.918998    1.374783    1.084294    0.000000    0.000000    0.000000
    5.500000    1.731334    1.240753    0.982638    0.000000    0.000000    0.000000
    5.600000    1.393858    1.536024    1.455448   -0.000000    0.000000    0.000000
    5.700000    1.717294    3.048594    2.289225   -0.000000    0.000000    0.000000
    5.800000    1.619701    3.131484    2.465705   -0.000000   -0.000000    0.000000
    5.900000    2.003731    3.431181    3.978191   -0.000000    0.000000    0.000000
    6.000000    2.450214    3.860752    7.056711   -0.000000    0.000000    0.000000
    6.100000    2.597772    3.936352    7.516729   -0.000000    0.000000    0.000000
    6.200000    3.604189    4.592466    6.340968   -0.000000    0.000000    0.000000
    6.300000    3.758378    3.809126    3.855948   -0.000000   -0.000000    0.000000
    6.400000    3.600817    3.683495    2.959669   -0.000000    0.000000    0.000000
    6.500000    3.651934    4.627959    2.912988   -0.000000    0.000000    0.000000
    6.600000    3.380108    3.231015    2.241021    0.000000   -0.000000    0.000000
    6.700000    3.493580    2.229821    2.136014    0.000000   -0.000000    0.000000
    6.800000    2.825634    2.501267    2.274441    0.000000    0.000000    0.000000
    6.900000    2.953704    4.131780    3.218761   -0.000000   -0.000000    0.000000
    7.000000    2.735907    3.685107    4.328225   -0.000000    0.000000    0.000000
    7.100000    2.700242    5.490481    5.580770   -0.000000   -0.000000    0.000000
    7.200000    4.315559    5.542833    6.252060   -0.000000    0.000000    0.000000
    7.300000    4.317440    5.394429    4.504389   -0.000000    0.000000    0.000000
    7.400000    4.149999    4.711432    3.464309   -0.000000    0.000000    0.000000
    7.500000    3.570419    3.917526    3.233830   -0.000000    0.000000    0.000000
    7.600000    3.041642    3.368275    2.969547   -0.000000   -0.000000    0.000000
    7.700000    3.508127    3.493983    2.596276    0.000000    0.000000    0.000000
    7.800000    3.544346    3.477892    2.739600    0.000000   -0.000000    0.000000
    7.900000    3.633747    3.546614    3.167179    0.000000    0.000000    0.000000
    8.000000    3.950808    2.733399    3.236769    0.000000    0.000000    0.000000
    8.100000    3.611781    2.702960    3.472849    0.000000    0.000000    0.000000
    8.200000    2.725901    2.817127    3.220957   -0.000000   -0.000000    0.000000
    8.300000    2.418280    2.574131    2.974467   -0.000000    0.000000    0.000000
    8.400000    2.667439    2.515709    2.611631    0.000000    0.000000    0.000000
    8.500000    2.528540    2.387006    2.435891    0.000000    0.000000    0.000000
    8.600000    2.619500    2.428501    2.691399    0.000000    0.000000    0.000000
    8.700000    2.611066    2.566979    2.631123    0.000000    0.000000    0.000000
    8.800000    2.705409    2.684769    3.184193    0.000000   -0.000000    0.000000
    8.900000    2.612539    2.514385    3.363894    0.000000   -0.000000    0.000000
    9.000000    2.651489    2.288545    3.104607    0.000000    0.000000    0.000000
    9.100000    2.325961    2.438760    2.779726   -0.000000    0.000000    0.000000
    9.200000    2.616478    2.533418    2.570795    0.000000    0.000000    0.000000
    9.300000    3.059791    2.530679    2.501143    0.000000    0.000000    0.000000
    9.400000    2.849935    2.412710    2.434562    0.000000    0.000000    0.000000
    9.500000    2.596829    2.288860    2.269197    0.000000    0.000000    0.000000
    9.600000    2.905084    2.432512    2.406379    0.000000   -0.000000    0.000000
    9.700000    2.706664    2.277796    2.467378    0.000000    0.000000    0.000000
    9.800000    2.293035    2.128312    2.300376    0.000000    0.000000    0.000000
    9.900000    2.545291    2.338005    2.474242    0.000000   -0.000000    0.000000
   10.000000    2.830100    2.217767    2.626174    0.000000    0.000000    0.000000
   10.100000    2.126045    1.890046    2.142448    0.000000    0.000000    0.000000
   10.200000    2.112059    1.810529    2.027425    0.000000    0.000000    0.000000
   10.300000    2.287872    1.823799    2.266871    0.000000    0.000000    0.000000
   10.400000    1.910660    1.520802    1.983151    0.000000    0.000000    0.000000
   10.500000    1.861218    1.696289    2.089860    0.000000    0.000000    0.000000
   10.600000    1.955233    1.775303    1.995544    0.000000    0.000000    0.000000
   10.700000    2.044776    1.659631    1.793539    0.000000    0.000000    0.000000
   10.800000    2.084709    1.775524    1.960779    0.000000   -0.000000    0.000000
   10.900000    1.917865    1.782751    1.857052    0.000000    0.000000    0.000000
   11.000000    2.043771    1.763974    1.666364    0.000000   -0.000000    0.000000
   11.100000    1.818201    1.627090    1.639427    0.000000    0.000000    0.000000
   11.200000    1.836887    1.552333    1.603276    0.000000    0.000000    0.000000
   11.300000    2.098704    1.593559    1.700344    0.000000   -0.000000    0.000000
   11.400000    1.997641    1.574963    1.849949    0.000000    0.000000    0.000000
   11.500000    1.898284    1.644060    1.718557    0.000000    0.000000    0.000000
   12.000000    2.288497    2.167290    1.658447    0.000000    0.000000    0.000000
   12.500000    3.648088    3.301349    1.922545    0.000000   -0.000000    0.000000
   13.000000    3.488926    3.187294    2.965934    0.000000    0.000000    0.000000
   13.500000    3.491695    3.353270    3.193589    0.000000    0.000000    0.000000
   14.000000    2.558995    3.837292    3.554958   -0.000000    0.000000    0.000000
   14.500000    2.892934    3.121939    3.517254   -0.000000    0.000000    0.000000
   15.000000    3.076083    2.451360    2.701351    0.000000    0.000000    0.000000
   15.500000    2.738554    2.666430    2.652665    0.000000    0.000000    0.000000
   16.000000    2.181915    2.011296    2.226862    0.000000    0.000000    0.000000
   16.500000    2.229577    1.683512    2.204489    0.000000   -0.000000    0.000000
   17.000000    1.518651    1.628648    1.498441   -0.000000   -0.000000    0.000000
   17.500000    1.289401    1.339814    1.214255   -0.000000   -0.000000    0.000000
   18.000000    0.959344    0.915768    0.960546    0.000000    0.000000    0.000000
   18.500000    0.951167    0.780842    0.819405    0.000000    0.000000    0.000000
   19.000000    0.688262    0.636262    0.671781    0.000000    0.000000    0.000000
```

Every transition under 30 eV was moved up by the 0.567 eV that brings the gap to HSE06's, with its dipole kept, and ε₁ was found again. That takes the mean static permittivity from 5.25 to 4.80, with principal values from 4.66 to 4.98.

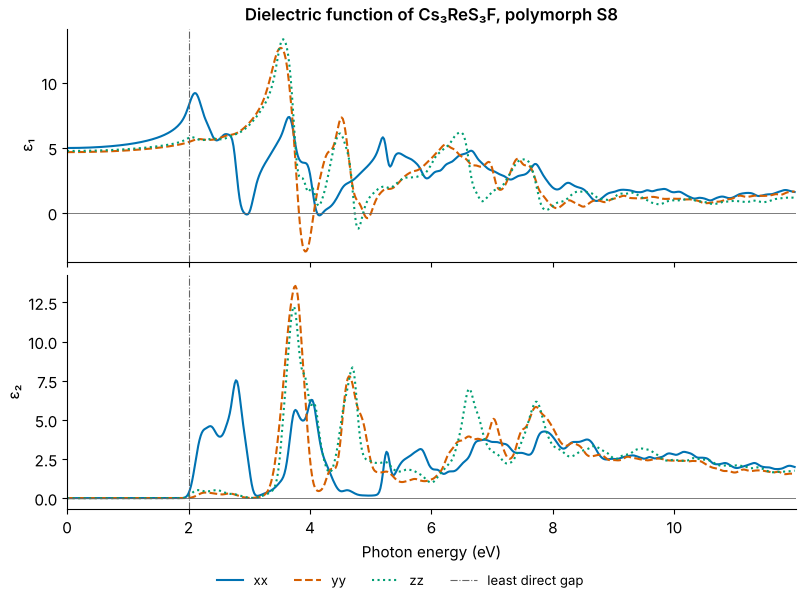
The real (top) and imaginary (bottom) diagonal parts of the dielectric tensor from independent transitions in r²SCAN+rVV10, moved up by 0.57 eV to HSE06's gap, smoothed by 0.05 eV.

The table gives the tensor that results, in the axes above, each value as a mean over 0.02 eV. The complex index is n + ik = √ε, the absorption coefficient is α = 4πk/λ, and the reflectance face on is |(√ε − 1)/(√ε + 1)|². In the table n, k and α are those of the mean of the tensor's diagonal, and R is the mean over its three principal polarisations.

| Energy (eV) | ε₁ xx | ε₁ yy | ε₁ zz | ε₂ xx | ε₂ yy | ε₂ zz | n | k | α (1/µm) | R (%) |
| --- | --- | --- | --- | --- | --- | --- | --- | --- | --- | --- |
| 0.0 | 4.98 | 4.66 | 4.75 | 0.00 | 0.00 | 0.00 | 2.190 | 0.000 | 0.00 | 13.9 |
| 0.5 | 5.04 | 4.69 | 4.78 | 0.00 | 0.00 | 0.00 | 2.200 | 0.000 | 0.00 | 14.1 |
| 1.0 | 5.26 | 4.80 | 4.89 | 0.00 | 0.00 | 0.00 | 2.232 | 0.000 | 0.00 | 14.5 |
| 1.1 | 5.33 | 4.83 | 4.93 | 0.00 | 0.00 | 0.00 | 2.242 | 0.000 | 0.00 | 14.7 |
| 1.2 | 5.42 | 4.86 | 4.96 | 0.00 | 0.00 | 0.00 | 2.254 | 0.000 | 0.00 | 14.8 |
| 1.3 | 5.52 | 4.90 | 5.01 | 0.00 | 0.00 | 0.00 | 2.268 | 0.000 | 0.00 | 15.0 |
| 1.4 | 5.64 | 4.95 | 5.06 | 0.00 | 0.00 | 0.00 | 2.283 | 0.000 | 0.00 | 15.3 |
| 1.5 | 5.79 | 5.00 | 5.11 | 0.00 | 0.00 | 0.00 | 2.302 | 0.000 | 0.00 | 15.5 |
| 1.6 | 5.97 | 5.05 | 5.18 | 0.00 | 0.00 | 0.00 | 2.324 | 0.000 | 0.00 | 15.8 |
| 1.7 | 6.22 | 5.12 | 5.26 | 0.00 | 0.00 | 0.00 | 2.352 | 0.000 | 0.00 | 16.2 |
| 1.8 | 6.55 | 5.20 | 5.36 | 0.00 | 0.00 | 0.00 | 2.388 | 0.000 | 0.00 | 16.7 |
| 1.9 | 7.05 | 5.29 | 5.49 | 0.00 | 0.00 | 0.00 | 2.438 | 0.000 | 0.00 | 17.4 |
| 2.0 | 8.11 | 5.42 | 5.79 | 0.05 | 0.00 | 0.04 | 2.538 | 0.006 | 0.12 | 18.7 |
| 2.1 | 9.65 | 5.63 | 5.79 | 1.65 | 0.07 | 0.50 | 2.654 | 0.139 | 2.96 | 20.2 |
| 2.2 | 8.53 | 5.69 | 5.55 | 4.11 | 0.31 | 0.47 | 2.586 | 0.315 | 7.02 | 20.1 |
| 2.3 | 7.00 | 5.56 | 5.64 | 4.22 | 0.35 | 0.40 | 2.486 | 0.333 | 7.76 | 19.3 |
| 2.4 | 5.63 | 5.60 | 5.72 | 4.72 | 0.31 | 0.47 | 2.407 | 0.381 | 9.27 | 19.2 |
| 2.5 | 5.65 | 5.70 | 5.63 | 3.80 | 0.25 | 0.55 | 2.400 | 0.319 | 8.09 | 18.5 |
| 2.6 | 6.46 | 5.94 | 5.71 | 4.11 | 0.23 | 0.33 | 2.476 | 0.314 | 8.29 | 19.4 |
| 2.7 | 6.13 | 5.96 | 5.89 | 4.26 | 0.30 | 0.23 | 2.469 | 0.324 | 8.86 | 19.6 |
| 2.8 | 2.19 | 6.12 | 6.06 | 8.54 | 0.19 | 0.24 | 2.285 | 0.654 | 18.56 | 23.7 |
| 2.9 | 0.07 | 6.45 | 6.33 | 4.34 | 0.05 | 0.09 | 2.100 | 0.355 | 10.44 | 22.0 |
| 3.0 | -0.79 | 6.89 | 6.72 | 2.04 | 0.01 | 0.01 | 2.074 | 0.165 | 5.03 | 23.7 |
| 3.1 | 2.11 | 7.47 | 7.25 | 0.07 | 0.02 | 0.01 | 2.368 | 0.007 | 0.21 | 15.3 |
| 3.2 | 3.32 | 8.24 | 7.90 | 0.22 | 0.11 | 0.13 | 2.547 | 0.030 | 0.98 | 18.2 |
| 3.3 | 4.11 | 9.50 | 8.70 | 0.37 | 0.30 | 0.25 | 2.728 | 0.056 | 1.89 | 20.7 |
| 3.4 | 4.87 | 11.42 | 10.00 | 0.57 | 1.47 | 0.50 | 2.963 | 0.143 | 4.93 | 23.7 |
| 3.5 | 5.66 | 13.01 | 13.07 | 1.04 | 4.74 | 1.71 | 3.275 | 0.381 | 13.52 | 27.8 |
| 3.6 | 6.99 | 12.77 | 12.88 | 1.27 | 8.91 | 6.23 | 3.395 | 0.806 | 29.40 | 31.1 |
| 3.7 | 7.65 | 8.09 | 9.88 | 5.01 | 12.17 | 11.07 | 3.260 | 1.445 | 54.18 | 35.2 |
| 3.8 | 3.73 | 0.68 | 1.29 | 4.84 | 13.04 | 8.99 | 2.351 | 1.905 | 73.37 | 35.5 |
| 3.9 | 3.71 | -2.46 | 4.58 | 4.73 | 6.47 | 7.78 | 2.069 | 1.529 | 60.44 | 33.2 |
| 4.0 | 4.24 | -2.30 | 1.04 | 7.33 | 1.60 | 3.74 | 1.633 | 1.293 | 52.43 | 36.9 |
| 4.1 | -0.40 | 1.28 | -1.06 | 5.27 | 0.37 | 6.55 | 1.414 | 1.436 | 59.69 | 24.6 |
| 4.2 | -0.08 | 3.33 | 0.96 | 2.75 | 0.49 | 3.06 | 1.402 | 0.749 | 31.87 | 17.0 |
| 4.3 | 0.31 | 5.04 | 2.74 | 2.07 | 1.97 | 1.52 | 1.728 | 0.537 | 23.40 | 14.4 |
| 4.4 | 0.81 | 4.90 | 5.28 | 0.98 | 1.56 | 2.24 | 1.958 | 0.408 | 18.17 | 13.0 |
| 4.5 | 1.72 | 7.98 | 6.76 | 0.30 | 2.90 | 4.39 | 2.401 | 0.527 | 24.05 | 17.2 |
| 4.6 | 2.26 | 6.05 | 4.83 | 0.59 | 8.34 | 6.52 | 2.360 | 1.091 | 50.85 | 22.0 |
| 4.7 | 2.46 | 1.87 | 3.19 | 0.40 | 8.24 | 11.18 | 2.188 | 1.510 | 71.92 | 26.7 |
| 4.8 | 2.92 | 1.26 | -1.80 | 0.18 | 5.51 | 3.91 | 1.430 | 1.119 | 54.43 | 25.3 |
| 4.9 | 3.36 | -0.33 | 0.61 | 0.17 | 4.56 | 2.43 | 1.395 | 0.856 | 42.50 | 18.9 |
| 5.0 | 3.84 | -0.23 | 1.40 | 0.15 | 2.06 | 2.46 | 1.406 | 0.554 | 28.07 | 15.8 |
| 5.1 | 4.48 | 1.29 | 1.87 | 0.20 | 1.77 | 2.44 | 1.656 | 0.444 | 22.93 | 11.7 |
| 5.2 | 6.29 | 1.77 | 2.08 | 0.26 | 1.59 | 2.29 | 1.875 | 0.368 | 19.38 | 12.8 |
| 5.3 | 1.16 | 1.73 | 1.78 | 0.82 | 1.68 | 2.20 | 1.372 | 0.570 | 30.64 | 7.7 |
| 5.4 | 4.59 | 1.90 | 2.11 | 1.57 | 1.23 | 1.66 | 1.746 | 0.426 | 23.32 | 9.9 |
| 5.5 | 4.58 | 2.49 | 2.46 | 2.29 | 1.00 | 1.60 | 1.836 | 0.444 | 24.75 | 10.7 |
| 5.6 | 4.23 | 2.95 | 2.64 | 2.56 | 1.18 | 2.04 | 1.880 | 0.512 | 29.07 | 12.1 |
| 5.7 | 4.11 | 3.29 | 2.83 | 2.91 | 1.33 | 1.93 | 1.922 | 0.534 | 30.87 | 12.8 |
| 5.8 | 3.83 | 3.30 | 2.91 | 2.93 | 1.05 | 1.40 | 1.890 | 0.474 | 27.89 | 11.9 |
| 5.9 | 2.46 | 3.67 | 2.84 | 2.68 | 1.01 | 1.11 | 1.786 | 0.448 | 26.80 | 11.1 |
| 6.0 | 2.86 | 4.04 | 3.60 | 1.85 | 1.22 | 0.98 | 1.904 | 0.354 | 21.55 | 11.3 |
| 6.1 | 3.29 | 4.72 | 4.68 | 2.04 | 1.67 | 1.49 | 2.098 | 0.413 | 25.53 | 14.3 |
| 6.2 | 3.53 | 5.37 | 5.02 | 1.25 | 1.94 | 1.64 | 2.185 | 0.368 | 23.14 | 14.8 |
| 6.3 | 3.76 | 4.80 | 5.13 | 1.78 | 2.95 | 2.00 | 2.197 | 0.511 | 32.61 | 16.1 |
| 6.4 | 4.21 | 5.03 | 6.13 | 1.71 | 3.52 | 3.06 | 2.339 | 0.590 | 38.28 | 18.5 |
| 6.5 | 4.51 | 4.37 | 6.33 | 2.31 | 3.63 | 4.56 | 2.370 | 0.738 | 48.62 | 20.2 |
| 6.6 | 4.52 | 4.09 | 4.56 | 2.50 | 4.07 | 7.53 | 2.327 | 1.010 | 67.59 | 22.8 |
| 6.7 | 4.76 | 3.53 | 1.26 | 3.89 | 3.30 | 5.27 | 2.052 | 1.013 | 68.77 | 22.0 |
| 6.8 | 3.97 | 3.12 | 0.28 | 3.58 | 3.42 | 5.13 | 1.895 | 1.066 | 73.47 | 22.3 |
| 6.9 | 3.50 | 3.64 | 1.11 | 3.81 | 3.58 | 3.41 | 1.908 | 0.944 | 66.01 | 19.3 |
| 7.0 | 3.23 | 4.26 | 1.61 | 3.56 | 6.20 | 3.03 | 2.032 | 1.049 | 74.42 | 20.7 |
| 7.1 | 2.94 | 1.68 | 1.82 | 3.67 | 4.16 | 2.96 | 1.780 | 1.010 | 72.71 | 18.8 |
| 7.2 | 2.92 | 1.85 | 2.29 | 3.50 | 2.99 | 2.18 | 1.744 | 0.829 | 60.50 | 15.1 |
| 7.3 | 2.40 | 3.21 | 3.08 | 3.14 | 2.48 | 2.25 | 1.844 | 0.711 | 52.61 | 14.4 |
| 7.4 | 2.80 | 4.63 | 4.08 | 2.85 | 3.18 | 2.80 | 2.082 | 0.707 | 52.99 | 16.8 |
| 7.5 | 2.89 | 3.63 | 4.06 | 2.91 | 4.89 | 3.97 | 2.098 | 0.935 | 71.09 | 19.7 |
| 7.6 | 3.10 | 4.09 | 4.17 | 2.72 | 5.12 | 5.07 | 2.182 | 0.987 | 76.00 | 21.0 |
| 7.7 | 4.06 | 2.92 | 2.96 | 2.92 | 6.03 | 6.27 | 2.165 | 1.172 | 91.45 | 24.2 |
| 7.8 | 3.08 | 1.45 | 0.41 | 4.26 | 5.29 | 5.55 | 1.863 | 1.351 | 106.78 | 26.4 |
| 7.9 | 2.45 | 0.83 | 0.15 | 4.29 | 5.18 | 4.08 | 1.703 | 1.325 | 106.13 | 25.6 |
| 8.0 | 1.86 | 0.49 | 0.60 | 3.92 | 4.49 | 3.20 | 1.577 | 1.227 | 99.47 | 22.9 |
| 8.1 | 1.71 | 0.36 | 0.83 | 3.31 | 3.55 | 3.11 | 1.487 | 1.117 | 91.69 | 20.4 |
| 8.2 | 2.24 | 0.72 | 0.85 | 3.06 | 3.22 | 2.87 | 1.512 | 1.008 | 83.81 | 18.2 |
| 8.3 | 2.23 | 0.99 | 1.40 | 3.72 | 3.72 | 2.66 | 1.619 | 1.040 | 87.47 | 18.6 |
| 8.4 | 1.93 | 0.71 | 1.67 | 3.61 | 3.35 | 2.83 | 1.582 | 1.032 | 87.88 | 18.5 |
| 8.5 | 1.82 | 0.19 | 1.52 | 3.64 | 3.06 | 2.99 | 1.519 | 1.063 | 91.59 | 19.5 |
| 8.6 | 1.24 | 0.68 | 1.49 | 3.81 | 2.67 | 3.14 | 1.507 | 1.064 | 92.73 | 18.9 |
| 8.7 | 0.74 | 0.91 | 1.08 | 3.24 | 2.77 | 3.52 | 1.451 | 1.093 | 96.40 | 19.4 |
| 8.8 | 1.05 | 0.87 | 0.97 | 2.56 | 2.88 | 3.14 | 1.412 | 1.013 | 90.37 | 17.5 |
| 8.9 | 1.48 | 0.77 | 0.97 | 2.47 | 2.40 | 3.05 | 1.401 | 0.943 | 85.07 | 15.9 |
| 9.0 | 1.45 | 1.01 | 1.03 | 2.54 | 2.56 | 2.50 | 1.405 | 0.901 | 82.19 | 14.9 |
| 9.1 | 1.75 | 1.20 | 1.56 | 2.55 | 2.47 | 2.78 | 1.501 | 0.866 | 79.89 | 14.4 |
| 9.2 | 1.74 | 1.45 | 1.48 | 2.72 | 2.70 | 2.85 | 1.537 | 0.896 | 83.58 | 15.1 |
| 9.3 | 1.74 | 1.10 | 1.70 | 2.76 | 2.38 | 2.77 | 1.509 | 0.873 | 82.27 | 14.6 |
| 9.4 | 1.63 | 1.02 | 1.34 | 2.52 | 2.40 | 2.93 | 1.460 | 0.896 | 85.37 | 14.9 |
| 9.5 | 1.57 | 1.08 | 0.95 | 2.33 | 2.45 | 3.08 | 1.428 | 0.917 | 88.29 | 15.3 |
| 9.6 | 1.62 | 1.25 | 0.78 | 2.94 | 2.47 | 3.26 | 1.475 | 0.980 | 95.38 | 16.9 |
| 9.7 | 1.85 | 1.21 | 0.74 | 2.52 | 2.61 | 2.91 | 1.454 | 0.920 | 90.46 | 15.7 |
| 9.8 | 1.78 | 1.07 | 0.68 | 2.50 | 2.52 | 2.39 | 1.398 | 0.883 | 87.69 | 14.8 |
| 9.9 | 1.65 | 1.07 | 0.89 | 2.95 | 2.39 | 2.38 | 1.422 | 0.904 | 90.72 | 15.1 |
| 10.0 | 1.51 | 1.09 | 0.93 | 2.77 | 2.43 | 2.60 | 1.420 | 0.915 | 92.78 | 15.3 |
| 10.1 | 1.73 | 1.18 | 1.06 | 2.93 | 2.27 | 2.35 | 1.443 | 0.872 | 89.25 | 14.3 |
| 10.2 | 1.34 | 0.97 | 1.05 | 2.90 | 2.23 | 2.21 | 1.380 | 0.887 | 91.69 | 14.4 |
| 10.3 | 1.14 | 1.04 | 1.07 | 3.00 | 2.51 | 2.76 | 1.422 | 0.969 | 101.13 | 16.4 |
| 10.4 | 1.35 | 1.07 | 1.06 | 2.59 | 2.40 | 2.46 | 1.396 | 0.890 | 93.78 | 14.6 |
| 10.5 | 1.14 | 0.68 | 0.84 | 2.50 | 2.09 | 2.34 | 1.297 | 0.890 | 94.72 | 14.6 |
| 10.6 | 0.79 | 0.71 | 0.63 | 2.24 | 1.93 | 2.40 | 1.227 | 0.892 | 95.89 | 14.7 |
| 10.7 | 1.19 | 0.89 | 0.71 | 2.27 | 1.97 | 2.21 | 1.279 | 0.840 | 91.13 | 13.4 |
| 10.8 | 1.36 | 0.89 | 0.90 | 2.28 | 1.66 | 1.98 | 1.282 | 0.770 | 84.33 | 11.7 |
| 10.9 | 1.11 | 1.03 | 0.79 | 2.14 | 1.79 | 1.99 | 1.261 | 0.782 | 86.40 | 11.9 |
| 11.0 | 1.27 | 1.24 | 1.00 | 1.93 | 1.59 | 2.16 | 1.304 | 0.728 | 81.14 | 10.7 |
| 11.1 | 1.50 | 1.40 | 0.86 | 2.09 | 1.83 | 2.04 | 1.341 | 0.741 | 83.41 | 11.3 |
| 11.2 | 1.59 | 1.21 | 0.78 | 2.16 | 1.75 | 2.04 | 1.324 | 0.749 | 85.03 | 11.5 |
| 11.3 | 1.65 | 1.39 | 1.06 | 2.30 | 1.74 | 1.93 | 1.374 | 0.723 | 82.86 | 10.9 |
| 11.4 | 1.31 | 1.32 | 0.89 | 1.99 | 1.76 | 1.94 | 1.305 | 0.726 | 83.93 | 10.8 |
| 11.5 | 1.41 | 1.26 | 0.79 | 1.94 | 1.70 | 1.78 | 1.284 | 0.703 | 81.95 | 10.3 |
| 11.6 | 1.32 | 1.26 | 0.94 | 1.96 | 1.64 | 1.67 | 1.282 | 0.686 | 80.65 | 9.8 |
| 11.7 | 1.61 | 1.52 | 1.10 | 1.87 | 1.79 | 1.76 | 1.360 | 0.665 | 78.87 | 9.6 |
| 11.8 | 1.83 | 1.44 | 1.19 | 1.82 | 1.37 | 1.69 | 1.359 | 0.599 | 71.60 | 8.4 |
| 11.9 | 1.67 | 1.59 | 1.19 | 2.13 | 1.59 | 1.68 | 1.381 | 0.652 | 78.68 | 9.4 |
| 12.0 | 1.64 | 1.70 | 1.11 | 1.89 | 1.50 | 1.68 | 1.367 | 0.619 | 75.27 | 8.9 |
| 12.5 | 2.27 | 2.27 | 1.52 | 1.88 | 2.15 | 1.54 | 1.543 | 0.601 | 76.20 | 9.7 |
| 13.0 | 2.07 | 2.17 | 2.17 | 3.45 | 3.12 | 1.85 | 1.683 | 0.833 | 109.81 | 14.7 |
| 13.5 | 0.99 | 1.70 | 1.91 | 3.55 | 3.07 | 2.88 | 1.589 | 0.996 | 136.27 | 17.6 |
| 14.0 | 0.55 | 1.39 | 1.58 | 3.50 | 2.99 | 2.97 | 1.507 | 1.046 | 148.47 | 18.6 |
| 14.5 | 0.32 | 0.97 | 1.02 | 2.49 | 3.46 | 3.33 | 1.407 | 1.100 | 161.59 | 19.9 |
| 15.0 | 0.37 | -0.33 | 0.19 | 2.75 | 2.95 | 3.16 | 1.231 | 1.200 | 182.49 | 23.4 |
| 15.5 | 0.40 | -0.01 | 0.16 | 2.95 | 2.48 | 2.80 | 1.211 | 1.133 | 177.99 | 21.7 |
| 16.0 | -0.37 | -0.71 | -0.54 | 2.78 | 2.67 | 2.73 | 1.058 | 1.288 | 208.85 | 28.3 |
| 16.5 | -0.64 | -0.92 | -0.67 | 2.74 | 2.17 | 2.27 | 0.939 | 1.275 | 213.15 | 30.5 |
| 17.0 | -0.70 | -0.85 | -0.71 | 2.11 | 1.73 | 2.22 | 0.839 | 1.206 | 207.85 | 30.9 |
| 17.5 | -1.05 | -0.76 | -1.10 | 1.52 | 1.57 | 1.67 | 0.666 | 1.189 | 210.96 | 36.4 |
| 18.0 | -1.00 | -0.79 | -0.92 | 1.23 | 1.22 | 1.23 | 0.556 | 1.101 | 200.86 | 38.8 |
| 18.5 | -0.78 | -0.79 | -0.81 | 1.04 | 0.91 | 1.02 | 0.486 | 1.016 | 190.57 | 40.1 |
| 19.0 | -0.61 | -0.59 | -0.61 | 0.92 | 0.77 | 0.79 | 0.459 | 0.902 | 173.72 | 37.7 |
| 19.5 | -0.61 | -0.45 | -0.52 | 0.76 | 0.64 | 0.66 | 0.410 | 0.833 | 164.72 | 38.8 |

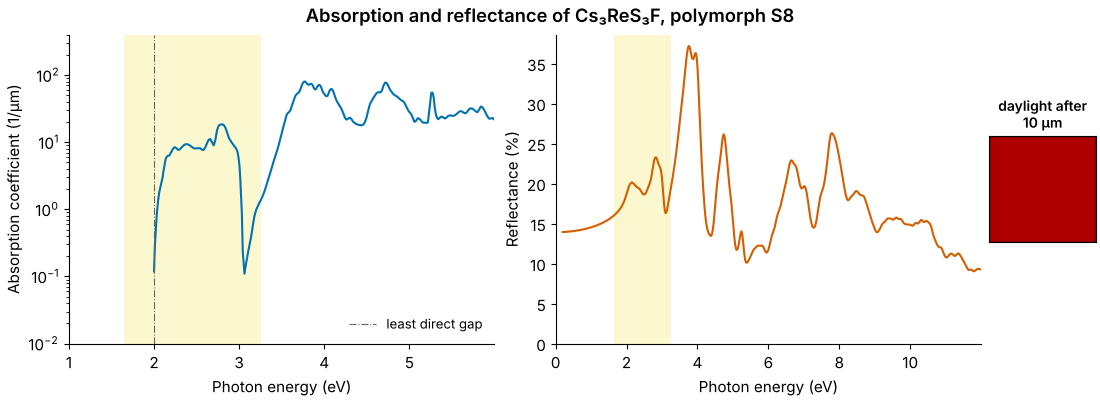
The absorption coefficient of the mean permittivity (left), and the reflectance face on as a mean over polarisations, smoothed by 0.05 eV (middle), moved up by 0.57 eV to HSE06's gap. Yellow marks the visible range. The square is the colour of daylight after 10 µm of the crystal, with no loss to reflection.

Daylight that has passed 10 µm of the crystal has the CIELAB coordinates L* 31, a* 76, b* 50, which is dark red. With no shift it has L* 13, a* -53, b* -4, which is dark green. Daylight and the eye are the CIE's standards, D65 and the observer of 1931.

These are the most prominent peaks of the mean ε₂ between bands below 12 eV, after smoothing by 0.1 eV. The shares are those of the transitions within 0.25 eV of each, by the shells on which they start and end.

| Energy (eV) | ε₂ | Largest shares |
| --- | --- | --- |
| 2.76 | 2.21 | Re d → Re d 47%, S p → Re d 22% and Re d → S p 11% |
| 3.76 | 8.92 | S p → Re d 51%, Re d → Re d 14% and S p → S p 12% |
| 4.66 | 4.66 | S p → Re d 39%, Re d → Re d 10% and S p → S p 9% |
| 6.68 | 4.31 | S p → Re d 17%, S p → Cs d 13% and Re d → Re d 13% |
| 7.76 | 4.91 | S p → Cs d 21%, S p → Re d 14% and Re d → Re d 13% |

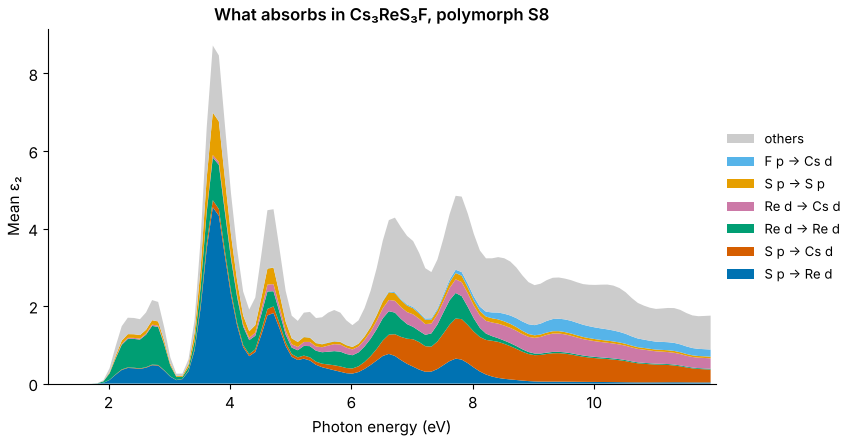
The mean ε₂, moved up by 0.57 eV to HSE06's gap, smoothed by 0.1 eV and split by the shells on which its transitions start and end. The shares are those at the coarser mesh's points, by the states' weights in the atoms' spheres.

#### Energy loss and films

A fast electron loses energy in proportion to −Im(1/ε), which peaks at a plasmon, where ε₁ passes through zero. A peak at which ε₁ stays far from zero comes from transitions between bands, and the main plasmon can lie above the range shown. Local fields, which are left out, move such peaks, and transitions above 30 eV count here only by their static part. The curve is highest near the end of its range, and isn't reliable there, since local fields can damp such a rise strongly and the calculated bands are running out.

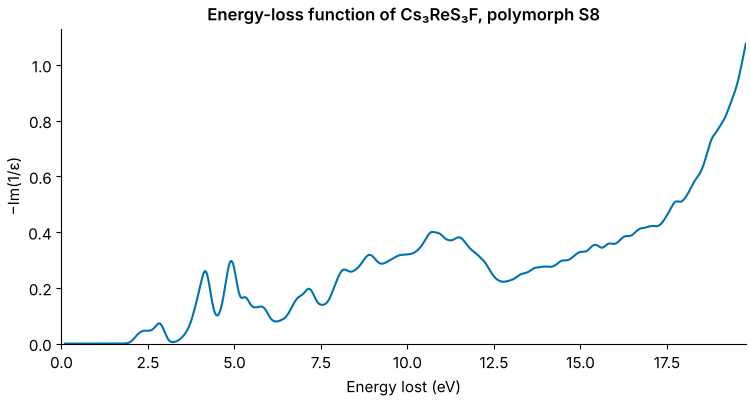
The loss function of the mean permittivity, as fast electrons would see it at small angles, moved up by 0.57 eV to HSE06's gap, smoothed by 0.1 eV.

| Peak (eV) | −Im(1/ε) | ε₁ there | ε₂ there |
| --- | --- | --- | --- |
| 4.16 | 0.26 | 0.99 | 2.45 |
| 4.90 | 0.30 | 1.21 | 2.39 |
| 10.74 | 0.40 | 0.89 | 1.99 |

A free-standing film of thickness d passes the share |(1 − r²) e^(iδ) / (1 − r² e^(2iδ))|² of the light, with r = (√ε − 1)/(√ε + 1) and δ = 2π √ε d/λ. The table gives it in %, for the mean permittivity.

| Wavelength (nm) | 50 nm | 200 nm | 1000 nm |
| --- | --- | --- | --- |
| 193 | 8.2 | 0.0 | 0.0 |
| 248 | 24.3 | 0.4 | 0.0 |
| 355 | 37.3 | 4.2 | 0.0 |
| 405 | 55.0 | 69.3 | 65.2 |
| 486 | 37.0 | 15.1 | 0.0 |
| 589 | 38.9 | 35.4 | 2.3 |
| 656 | 53.7 | 49.6 | 51.3 |
| 1064 | 76.4 | 85.0 | 73.9 |
| 1550 | 87.2 | 57.5 | 87.6 |
| 2500 | 94.6 | 62.2 | 73.7 |

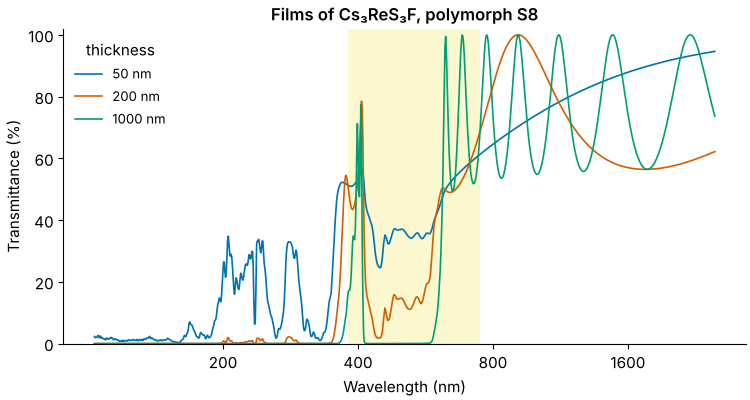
The transmittance of free-standing films of fine grains, with their interference fringes, moved up by 0.57 eV to HSE06's gap. Yellow marks the visible range.

#### Refractive index

Under the gap the principal indices are the roots of the tensor's eigenvalues, and the birefringence is the greatest less the least. The lattice's part, which lowers the index in the infrared, is left out.

| Wavelength (nm) | Least | Middle | Greatest | Mean | Birefringence |
| --- | --- | --- | --- | --- | --- |
| 656 | 2.298 | 2.340 | 2.644 | 2.427 | 0.346 |
| 1064 | 2.202 | 2.225 | 2.321 | 2.249 | 0.119 |
| 1550 | 2.178 | 2.200 | 2.269 | 2.216 | 0.091 |
| 2500 | 2.166 | 2.187 | 2.245 | 2.200 | 0.079 |
| 5000 | 2.161 | 2.181 | 2.235 | 2.192 | 0.074 |

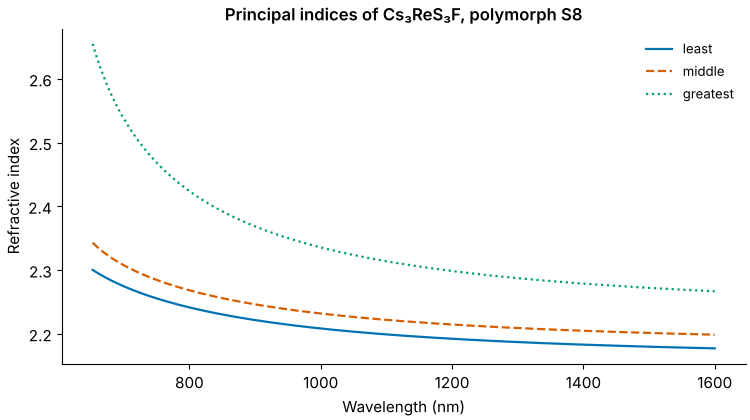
The three principal refractive indices where the crystal doesn't absorb by direct transitions, moved up by 0.57 eV to HSE06's gap. The lattice's part is left out.

Up to 1.50 eV the mean permittivity fits Sellmeier's form n² = 3.3893 + 1.4082 λ²/(λ² − 0.17914), with λ in µm, and misses by 4.2e-04 as a root mean square. From it come the group index, n − λ dn/dλ, and the dispersion of the group velocity, λ³/(2πc²) d²n/dλ². The lattice's part, which turns the dispersion negative in the infrared, is left out.

| Wavelength (nm) | Index | Group index | Dispersion (fs²/mm) |
| --- | --- | --- | --- |
| 1064 | 2.250 | 2.390 | 972 |
| 1550 | 2.216 | 2.271 | 501 |
| 2500 | 2.200 | 2.219 | 268 |

#### Excitons

The gap is indirect, so this is the exciton between the two band edges, and not the one that light makes directly. The band structure's run gave the edges' curvatures along x, y and z, as inverse masses in units of the free electron's: 0.661, 0.010, 0.052 for holes and 0.619, 0.766, 1.491 for electrons. Their means are 0.241 and 0.959, so the reduced mass is μ = 1/(0.241 + 0.959) = 0.834. With the electronic permittivity ε = 4.80, the hydrogen model binds an exciton by 13.606 eV × μ/ε² = 493 meV, at a radius of 0.529 Å × ε/μ = 3.0 Å. That radius is under 8 Å, the least at which the model is trusted here, so the number only says that the exciton is tightly bound.

#### As a solar absorber

A film of thickness d with a mirror behind it absorbs the share 1 − exp(−2αd) of each energy in the standard spectrum AM1.5G (ASTM G173, 1000 W/m²), which gives its short-circuit current J. Its dark current is taken as the emission of a perfect absorber with its gap of 1.7689 eV, without spin–orbit coupling, at 300 K: J₀ = 2πq (kT)³ (x² + 2x + 2) exp(−x)/(h³c²) = 2.54e-24 mA/cm², with q the electron's charge and x the gap over kT. So a weak edge lowers the current, and isn't allowed to raise the open-circuit voltage, V = kT ln(J/J₀ + 1)/q. The efficiency is the greatest power on the diode's curve, J × V × the fill factor, over the sunlight's. All the sunlight above the gap would give 20.5 mA/cm² and 27.8%, which is Shockley and Queisser's limit. Defects, reflection and transport are left out.

| Thickness (nm) | J (mA/cm²) | Share of the light above the gap (%) | V (V) | Fill factor | Efficiency (%) |
| --- | --- | --- | --- | --- | --- |
| 50 | 7.03 | 34 | 1.455 | 0.912 | 9.3 |
| 100 | 9.89 | 48 | 1.464 | 0.912 | 13.2 |
| 200 | 12.00 | 59 | 1.469 | 0.913 | 16.1 |
| 500 | 13.29 | 65 | 1.471 | 0.913 | 17.8 |
| 1000 | 13.83 | 67 | 1.472 | 0.913 | 18.6 |
| 2000 | 14.19 | 69 | 1.473 | 0.913 | 19.1 |
| 5000 | 14.48 | 71 | 1.474 | 0.913 | 19.5 |

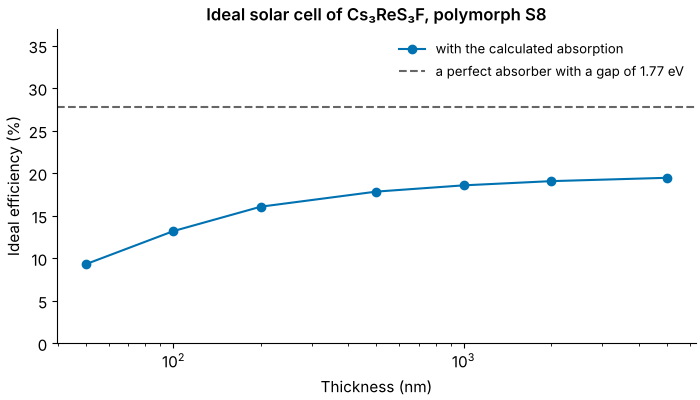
An ideal solar cell's efficiency against the film's thickness, with two passes of the light and a perfect absorber's dark current.

#### Error bars

Each value was found again from the coarser mesh's spectrum, and with the gap raised by its own error bar. Its error bar is the root of the sum of the two changes' squares. That covers the sampling of the Brillouin zone alone. The last column has each value with r²SCAN+rVV10's own gap, and so shows how much it hangs on the functional. Neither covers excitons, local fields or the lattice's motion.

|  | Finer mesh | Coarser mesh | Gap raised by its error bar | ± | With no shift |
| --- | --- | --- | --- | --- | --- |
| Mean electronic permittivity after the shift | 4.797 | 4.881 | 4.796 | 0.084 | 5.253 |
| Least principal permittivity | 4.661 | 4.753 | 4.661 | 0.092 | 5.052 |
| Greatest principal permittivity | 4.979 | 5.075 | 4.978 | 0.095 | 5.550 |
| Mean index at 1064 nm | 2.2493 | 2.2683 | 2.2490 | 0.0190 | 2.4118 |
| Birefringence at 1064 nm without local fields | 0.1187 | 0.1154 | 0.1186 | 0.0033 | 0.2491 |
| Energy at which absorption first reaches 1 per µm (eV) | 2.037 | 2.000 | 2.038 | 0.038 | 1.482 |
| Absorption 0.5 eV above the least direct gap (1/µm) | 8.09 | 8.33 | 8.10 | 0.24 | 6.16 |
| Absorption 1 eV above the least direct gap (1/µm) | 5.06 | 5.09 | 5.06 | 0.03 | 4.03 |
| Ideal solar efficiency of a 500 nm film (%) | 17.84 | 17.11 | 17.81 | 0.74 | 22.93 |
| Ideal solar efficiency of a 2 µm film (%) | 19.07 | 19.21 | 19.00 | 0.15 | 25.03 |
| Solar limit of a perfect absorber with the same gap (%) | 27.75 | 27.75 | 27.73 | 0.02 | 33.34 |
| Reflectance at 589 nm (%) | 20.23 | 18.36 | 20.21 | 1.87 | 20.25 |

The error bar of HSE06's gaps is the 0.0011 eV between its two meshes, and covers the mesh alone.

#### Limits

The least gap is 0.23 eV under the least direct one, and absorption between the two, which needs a phonon, is left out.

The shift rests on HSE06. Another hybrid can give another gap, which the error bars don't cover.

The exciton's radius is too small for the hydrogen model, so its binding is only a rough size.

Local fields differ between the axes, so they can change the birefringence by far more than its error bar here. A self-consistent response to a field includes them, and this spectrum doesn't.



Further known sources of error: the limited number of empty bands.

## Carrier masses of Cs3ReS3F (S8)

The bands are VASP's, in r²SCAN, with a Hubbard U where the polymorph has one.

The values are those of state S8, which stands for the polymorph.

### The bands

The cell, in Å, is the one relaxed in r²SCAN+rVV10, with 32 atoms. Tensors below are in its Cartesian frame, directions in square brackets are the nearest short multiples of its vectors, within 8°, and k-points are fractions of its reciprocal vectors.

```
   -7.9114     0.0000     0.0000
   -3.9557     7.6578     0.0000
    0.0000     0.0000   -15.8410
```

The density was found in r²SCAN without spin–orbit coupling, in VASP, with plane waves to 500 eV on a 4×4×2 mesh. rVV10, which serves the forces, is left out.

VASP printed these iterations, with the energy, its change and the residuals:

```
       N       E                     dE             d eps       ncg     rms          rms(c)
DAV:   1    -0.695050679642E+03   -0.69505E+03   -0.36309E+01  6664   0.314E+01    0.304E+01
DAV:   2    -0.692834396345E+03    0.22163E+01   -0.12847E+01  6232   0.157E+01    0.263E+01
DAV:   3    -0.692919928314E+03   -0.85532E-01   -0.19839E+00  5400   0.362E+00    0.208E+01
DAV:   4    -0.693129981741E+03   -0.21005E+00   -0.11726E+00  7000   0.446E+00    0.668E+00
DAV:   5    -0.692907036554E+03    0.22295E+00   -0.61256E-01  6048   0.312E+00    0.357E+00
DAV:   6    -0.692895262303E+03    0.11774E-01   -0.19970E-01  6512   0.164E+00    0.329E+00
DAV:   7    -0.692893116947E+03    0.21454E-02   -0.29602E-02  6464   0.700E-01    0.170E+00
DAV:   8    -0.692893800716E+03   -0.68377E-03   -0.16585E-02  6696   0.443E-01    0.786E-01
DAV:   9    -0.692893165883E+03    0.63483E-03   -0.41250E-03  6048   0.258E-01    0.119E+00
DAV:  10    -0.692893200490E+03   -0.34608E-04   -0.14451E-03  5152   0.125E-01    0.214E-01
DAV:  11    -0.692893149694E+03    0.50796E-04   -0.11616E-04  3544   0.466E-02    0.966E-02
DAV:  12    -0.692893154914E+03   -0.52196E-05   -0.13387E-05  2848   0.196E-02
   1 F= -.69289315E+03 E0= -.69289315E+03  d E =-.211101E-44
```

Transport needs the bands' slopes within a few kT of each edge, which a uniform mesh smooths over where a valley is narrow. So the levels were found on a 6×6×4 mesh, and its spacing was then halved, up to three times, wherever a band bends sharply near an edge. That gave 65 distinct k-points, 39 of them on the uniform mesh. 8 valence and 8 conduction bands come within 1.2 eV of the edges, and BoltzTraP2 fitted each by a Fourier series that reaches 117 Å in real space. The density, the levels and the fit took 3306 s on 16 CPUs (AMD EPYC).

These are the levels in eV that VASP returned at those k-points, beginning with the nearest to either edge. V1 is the highest valence level and C1 the lowest conduction level.

| k | V3 | V2 | V1 | C1 | C2 | C3 |
| --- | --- | --- | --- | --- | --- | --- |
| (0, 0, 0) | 2.8275 | 2.9112 | 2.9705 | 4.4808 | 4.9072 | 5.1113 |
| (0.5, 0, 0) | 2.9697 | 3.2541 | 3.2617 | 4.7502 | 4.8145 | 4.8806 |
| (0.5, 0.167, 0) | 2.9695 | 3.2544 | 3.2612 | 4.7240 | 4.8653 | 4.8795 |
| (0.5, 0, 0.25) | 2.9679 | 3.2545 | 3.2600 | 4.7750 | 4.8218 | 4.8715 |
| (0.5, 0.167, 0.25) | 2.9676 | 3.2548 | 3.2596 | 4.7454 | 4.8544 | 4.8807 |
| (0.5, 0.167, 0.5) | 2.9628 | 3.2566 | 3.2567 | 4.7993 | 4.7993 | 4.9097 |
| (0.5, 0, 0.5) | 2.9632 | 3.2565 | 3.2565 | 4.8268 | 4.8268 | 4.8617 |
| (0, 0.083, 0) | 2.8256 | 2.9172 | 2.9752 | 4.4940 | 4.9085 | 5.0910 |
| (0.083, 0, 0) | 2.8383 | 2.9382 | 2.9963 | 4.4940 | 4.9074 | 5.0914 |
| (0, 0, 0.125) | 2.8268 | 2.9142 | 2.9687 | 4.4945 | 4.8874 | 5.1131 |
| (0, 0.083, 0.125) | 2.8252 | 2.9198 | 2.9734 | 4.5073 | 4.8890 | 5.0931 |
| (0.083, 0, 0.125) | 2.8377 | 2.9410 | 2.9945 | 4.5074 | 4.8882 | 5.0931 |
| (0.333, −0.333, 0) | 2.9315 | 3.2015 | 3.2222 | 4.7512 | 4.8378 | 4.8952 |
| (0.333, −0.333, 0.25) | 2.9302 | 3.2026 | 3.2172 | 4.7749 | 4.8487 | 4.8788 |
| (0.333, 0.5, 0) | 2.9333 | 3.1922 | 3.2158 | 4.7136 | 4.8707 | 4.9032 |
| (0, 0.167, 0) | 2.8195 | 2.9329 | 2.9881 | 4.5297 | 4.9094 | 5.0699 |
| (0.167, 0, 0) | 2.8663 | 3.0066 | 3.0603 | 4.5305 | 4.9071 | 5.0541 |
| (0.333, 0.5, 0.25) | 2.9321 | 3.1942 | 3.2110 | 4.7421 | 4.8642 | 4.8954 |
| (0, 0, 0.25) | 2.8248 | 2.9222 | 2.9635 | 4.5344 | 4.8332 | 5.1178 |
| (0.333, −0.333, 0.5) | 2.9257 | 3.2080 | 3.2080 | 4.8307 | 4.8307 | 4.8797 |
| (0.333, 0, 0) | 2.9366 | 3.1720 | 3.2047 | 4.6427 | 4.8943 | 4.9475 |
| (0.333, 0.5, 0.5) | 2.9280 | 3.2012 | 3.2013 | 4.8103 | 4.8103 | 4.9031 |
| (0.333, 0, 0.25) | 2.9353 | 3.1765 | 3.1997 | 4.6769 | 4.8563 | 4.9482 |
| (0.333, 0.167, 0) | 2.9377 | 3.1623 | 3.1989 | 4.6097 | 4.8900 | 4.9894 |
| (0.333, 0.167, 0.25) | 2.9362 | 3.1679 | 3.1938 | 4.6461 | 4.8442 | 4.9919 |
| (0.333, 0, 0.5) | 2.9315 | 3.1878 | 3.1878 | 4.7638 | 4.7638 | 4.9555 |
| (0.333, 0.167, 0.5) | 2.9327 | 3.1812 | 3.1812 | 4.7402 | 4.7402 | 5.0002 |
| (0, 0.167, 0.25) | 2.8196 | 2.9404 | 2.9801 | 4.5776 | 4.8421 | 5.0834 |
| (0.167, 0, 0.25) | 2.8649 | 3.0154 | 3.0533 | 4.5784 | 4.8422 | 5.0590 |
| (0, 0, 0.375) | 2.8221 | 2.9331 | 2.9552 | 4.5966 | 4.7573 | 5.1231 |
| (0.167, 0.333, 0) | 2.8570 | 3.0366 | 3.0821 | 4.6063 | 4.8960 | 4.9954 |
| (0, 0.083, 0.375) | 2.8212 | 2.9374 | 2.9595 | 4.6065 | 4.7623 | 5.1082 |
| (0.083, 0, 0.375) | 2.8336 | 2.9590 | 2.9809 | 4.6065 | 4.7622 | 5.1049 |
| (0.25, 0, 0.375) | 2.8997 | 3.1062 | 3.1235 | 4.6720 | 4.7936 | 5.0124 |
| (0.25, 0.083, 0.375) | 2.9006 | 3.1007 | 3.1188 | 4.6561 | 4.7842 | 5.0344 |
| (0, 0.333, 0) | 2.8016 | 2.9721 | 3.0237 | 4.6244 | 4.8180 | 4.9435 |
| (0.167, 0.083, 0.375) | 2.8637 | 3.0212 | 3.0420 | 4.6246 | 4.7706 | 5.0817 |
| (0.083, 0.167, 0.375) | 2.8318 | 2.9670 | 2.9885 | 4.6250 | 4.7717 | 5.0869 |
| (0.25, 0, 0.5) | 2.8976 | 3.1149 | 3.1149 | 4.7311 | 4.7311 | 5.0167 |
| (0.25, 0.083, 0.5) | 2.8988 | 3.1099 | 3.1099 | 4.7182 | 4.7182 | 5.0381 |
| (0, 0.167, 0.375) | 2.8179 | 2.9492 | 2.9710 | 4.6329 | 4.7748 | 5.0937 |
| (0.167, 0, 0.375) | 2.8630 | 3.0248 | 3.0452 | 4.6336 | 4.7756 | 5.0649 |
| (0.167, 0.5, 0) | 2.8471 | 3.0642 | 3.1054 | 4.6755 | 4.8042 | 4.8870 |
| (0, 0.5, 0) | 2.7938 | 2.9892 | 3.0425 | 4.6455 | 4.7898 | 4.8290 |
| (0.167, 0.333, 0.25) | 2.8575 | 3.0416 | 3.0743 | 4.6456 | 4.8511 | 4.9931 |
| (0.167, 0.5, 0.25) | 2.8483 | 3.0666 | 3.0960 | 4.7051 | 4.8084 | 4.8748 |
| (0.083, 0.25, 0.375) | 2.8275 | 2.9808 | 3.0015 | 4.6561 | 4.7853 | 5.0431 |
| (0.167, 0.25, 0.375) | 2.8607 | 3.0346 | 3.0541 | 4.6580 | 4.7882 | 5.0435 |
| (0, 0.333, 0.25) | 2.8050 | 2.9754 | 3.0128 | 4.6594 | 4.8085 | 4.9233 |
| (0.167, 0.5, 0.5) | 2.8467 | 3.0777 | 3.0777 | 4.7727 | 4.7727 | 4.8832 |
| (0, 0.25, 0.375) | 2.8123 | 2.9653 | 2.9864 | 4.6674 | 4.7865 | 4.9952 |
| (0, 0.5, 0.25) | 2.7973 | 2.9916 | 3.0296 | 4.6738 | 4.8047 | 4.8108 |
| (0, 0, 0.5) | 2.8192 | 2.9447 | 2.9447 | 4.6742 | 4.6742 | 5.1259 |
| (0, 0.083, 0.5) | 2.8180 | 2.9488 | 2.9489 | 4.6817 | 4.6817 | 5.1180 |
| (0.083, 0, 0.5) | 2.8310 | 2.9704 | 2.9704 | 4.6817 | 4.6817 | 5.1115 |
| (0.167, 0.333, 0.5) | 2.8543 | 3.0566 | 3.0566 | 4.7449 | 4.7449 | 5.0017 |
| (0.167, 0.083, 0.5) | 2.8617 | 3.0320 | 3.0320 | 4.6952 | 4.6952 | 5.0830 |
| (0.083, 0.167, 0.5) | 2.8288 | 2.9779 | 2.9779 | 4.6959 | 4.6959 | 5.0966 |
| (0.167, 0.25, 0.5) | 2.8582 | 3.0443 | 3.0443 | 4.7211 | 4.7211 | 5.0494 |
| (0, 0.167, 0.5) | 2.8146 | 2.9601 | 2.9601 | 4.7015 | 4.7015 | 5.1042 |
| (0.167, 0, 0.5) | 2.8608 | 3.0353 | 3.0353 | 4.7023 | 4.7023 | 5.0721 |
| (0.083, 0.25, 0.5) | 2.8247 | 2.9909 | 2.9909 | 4.7188 | 4.7188 | 5.0528 |
| (0, 0.25, 0.5) | 2.8095 | 2.9753 | 2.9753 | 4.7257 | 4.7257 | 5.0071 |
| (0, 0.5, 0.5) | 2.7984 | 3.0051 | 3.0051 | 4.7412 | 4.7412 | 4.8652 |
| (0, 0.333, 0.5) | 2.8042 | 2.9903 | 2.9903 | 4.7432 | 4.7432 | 4.9231 |

BoltzTraP2 returned 3.2617 eV for the valence band's top and 4.4808 eV for the conduction band's bottom. Their difference is a gap of 1.219 eV, against 1.201 eV in the run that relaxed the cell, which had rVV10 and other settings. A semilocal gap is too narrow, and a hybrid functional widens it by mixing in exact exchange. In separate runs in our DFT code, the dielectric-dependent hybrid of r²SCAN made this state's gap 1.455 eV wider than r²SCAN did, so for transport the two sides were moved that much further apart. That matters only for carriers that heat excites across it, and leaves the masses as they are.

A series can swing between its points, so 40 further k-points beside the edges were calculated and kept out of the fit:

| k | V1 calculated | V1 fitted | C1 calculated | C1 fitted |
| --- | --- | --- | --- | --- |
| (0.005, −0.007, −0.011) | 2.9706 | 2.9706 | 4.4811 | 4.4811 |
| (−0.026, −0.035, 0.028) | 2.9733 | 2.9733 | 4.4834 | 4.4831 |
| (−0.016, 0.016, −0.071) | 2.9713 | 2.9714 | 4.4867 | 4.4862 |
| (−0.068, −0.009, 0.057) | 2.9873 | 2.9874 | 4.4914 | 4.4913 |
| (0.005, −0.007, 0.239) | 2.9642 | 2.9642 | 4.5303 | 4.5307 |
| (−0.026, −0.035, 0.278) | 2.9647 | 2.9655 | 4.5484 | 4.5429 |
| (−0.016, 0.016, 0.179) | 2.9682 | 2.9681 | 4.5102 | 4.5108 |
| (−0.068, −0.009, 0.307) | 2.9772 | 2.9787 | 4.5668 | 4.5562 |
| (0.005, 0.16, −0.011) | 2.9864 | 2.9863 | 4.5250 | 4.5251 |
| (−0.026, 0.132, 0.028) | 2.9864 | 2.9863 | 4.5203 | 4.5204 |
| (−0.016, 0.182, −0.071) | 2.9930 | 2.9931 | 4.5469 | 4.5476 |
| (−0.068, 0.157, 0.057) | 3.0079 | 3.0085 | 4.5513 | 4.5492 |
| (0.005, 0.16, 0.239) | 2.9791 | 2.9790 | 4.5694 | 4.5701 |
| (−0.026, 0.132, 0.278) | 2.9770 | 2.9778 | 4.5800 | 4.5745 |
| (−0.016, 0.182, 0.179) | 2.9893 | 2.9893 | 4.5673 | 4.5695 |
| (−0.068, 0.157, 0.307) | 2.9964 | 2.9982 | 4.6164 | 4.6060 |
| (0.171, −0.007, −0.011) | 3.0652 | 3.0653 | 4.5353 | 4.5346 |
| (0.14, −0.035, 0.028) | 3.0407 | 3.0406 | 4.5280 | 4.5280 |
| (0.15, 0.016, −0.071) | 3.0445 | 3.0441 | 4.5224 | 4.5252 |
| (0.099, −0.009, 0.057) | 3.0061 | 3.0059 | 4.5037 | 4.5047 |
| (−0.495, −0.007, −0.011) | 3.2616 | 3.2616 | 4.7495 | 4.7499 |
| (0.474, −0.035, 0.028) | 3.2607 | 3.2606 | 4.7497 | 4.7489 |
| (0.484, 0.016, −0.071) | 3.2611 | 3.2608 | 4.7465 | 4.7491 |
| (0.432, −0.009, 0.057) | 3.2534 | 3.2521 | 4.7208 | 4.7307 |
| (−0.495, −0.007, 0.239) | 3.2600 | 3.2600 | 4.7722 | 4.7726 |
| (0.474, −0.035, 0.278) | 3.2585 | 3.2586 | 4.7797 | 4.7790 |
| (0.484, 0.016, 0.179) | 3.2603 | 3.2599 | 4.7573 | 4.7602 |
| (0.432, −0.009, 0.307) | 3.2495 | 3.2488 | 4.7578 | 4.7697 |
| (−0.495, −0.007, 0.489) | 3.2566 | 3.2564 | 4.8246 | 4.8263 |
| (0.474, −0.035, −0.472) | 3.2556 | 3.2553 | 4.8222 | 4.8244 |
| (0.484, 0.016, 0.429) | 3.2567 | 3.2564 | 4.8076 | 4.8157 |
| (0.432, −0.009, −0.443) | 3.2461 | 3.2451 | 4.7926 | 4.8080 |
| (−0.495, 0.16, −0.011) | 3.2612 | 3.2615 | 4.7283 | 4.7272 |
| (0.474, 0.132, 0.028) | 3.2598 | 3.2585 | 4.7116 | 4.7160 |
| (0.484, 0.182, −0.071) | 3.2604 | 3.2594 | 4.7129 | 4.7158 |
| (0.432, 0.157, 0.057) | 3.2502 | 3.2480 | 4.6785 | 4.6854 |
| (−0.495, 0.16, 0.239) | 3.2598 | 3.2599 | 4.7477 | 4.7468 |
| (0.474, 0.132, 0.278) | 3.2573 | 3.2566 | 4.7400 | 4.7444 |
| (0.484, 0.182, 0.179) | 3.2595 | 3.2584 | 4.7228 | 4.7255 |
| (0.432, 0.157, 0.307) | 3.2460 | 3.2446 | 4.7170 | 4.7249 |

Over all the bands, weighted by how near each level is to its edge, the root mean square miss is 2.0 meV. The series doesn't overshoot the calculated edges.

### Valleys and band edges

A valley is a minimum of a band's distance from the gap. Minima with a barrier of under 15 meV between them count as one valley, which is placed at a point of symmetry if it holds one, and its depth is that of its lowest point. These lie within 0.3 eV of their edge. Copies are those that symmetry makes, less any that are joined in that way, and more copies or bands hold more carriers at the same energy.

| Carriers | k | Depth (eV) | Copies | Bands |
| --- | --- | --- | --- | --- |
| holes | (0.5, 0, 0) | 0.000 | 1 | 1 |
| holes | (0.5, 0, 0.5) | 0.004 | 1 | 1 |
| holes | (0.5, 0, 0) | 0.292 | 1 | 1 |
| holes | (0.5, 0.5, 0.5) | 0.299 | 1 | 1 |
| electrons | (0, 0, 0) | 0.000 | 1 | 1 |

The highest valence band is 0.32 eV wide among the calculated points, and the lowest conduction band 0.35 eV.

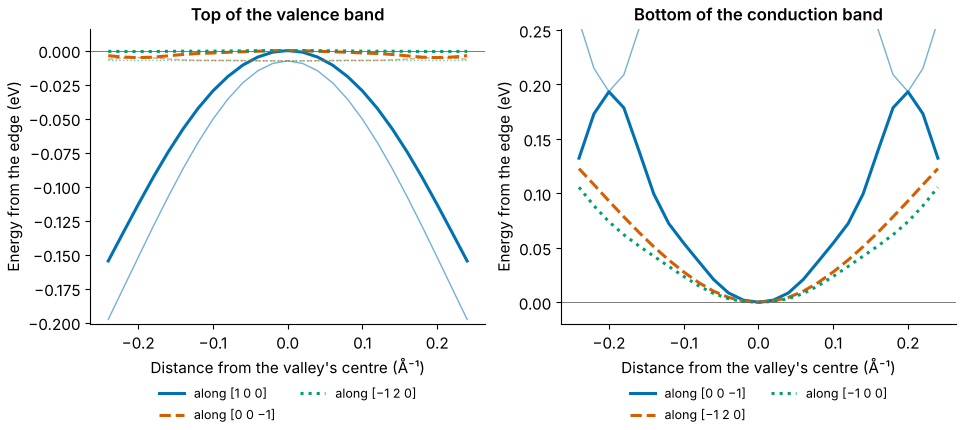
The interpolated bands of Cs3ReS3F (S8) near each edge, in r²SCAN, along the three principal axes of that side's conductivity. Thick lines are the band at the edge, and thin ones any of the next three that come into view. The two panels have their own scales.

The band at the holes' edge, in eV from that edge, through k = (0.5, 0, 0):

| Distance (Å⁻¹) | Along [1 0 0] | Along [0 0 −1] | Along [−1 2 0] |
| --- | --- | --- | --- |
| −0.24 | −0.1547 | −0.0038 | −0.0006 |
| −0.22 | −0.1339 | −0.0048 | −0.0007 |
| −0.20 | −0.1133 | −0.0052 | −0.0007 |
| −0.18 | −0.0934 | −0.0049 | −0.0007 |
| −0.16 | −0.0747 | −0.0039 | −0.0006 |
| −0.14 | −0.0577 | −0.0029 | −0.0005 |
| −0.12 | −0.0426 | −0.0022 | −0.0005 |
| −0.10 | −0.0297 | −0.0018 | −0.0004 |
| −0.08 | −0.0191 | −0.0013 | −0.0003 |
| −0.06 | −0.0107 | −0.0009 | −0.0002 |
| −0.04 | −0.0048 | −0.0005 | −0.0001 |
| −0.02 | −0.0012 | −0.0001 | 0.0000 |
| 0.00 | 0.0000 | 0.0000 | 0.0000 |
| 0.02 | −0.0012 | −0.0001 | 0.0000 |
| 0.04 | −0.0048 | −0.0005 | −0.0001 |
| 0.06 | −0.0107 | −0.0009 | −0.0002 |
| 0.08 | −0.0191 | −0.0013 | −0.0003 |
| 0.10 | −0.0297 | −0.0018 | −0.0004 |
| 0.12 | −0.0426 | −0.0022 | −0.0005 |
| 0.14 | −0.0577 | −0.0029 | −0.0005 |
| 0.16 | −0.0747 | −0.0039 | −0.0006 |
| 0.18 | −0.0934 | −0.0049 | −0.0007 |
| 0.20 | −0.1133 | −0.0052 | −0.0007 |
| 0.22 | −0.1339 | −0.0048 | −0.0007 |
| 0.24 | −0.1547 | −0.0038 | −0.0006 |

Its rise is its mean move away from the gap at ±0.04 Å⁻¹, and a parabola has m/mₑ = 3.81 eV Å² × k² over that rise. These masses are the fitted series' at this one point, and the next section's average over all the warm carriers. A rise that is smaller than the fit's miss of 2.0 meV gives only a rough one.

| Along | Rise (meV) | Mass (mₑ) |
| --- | --- | --- |
| [1 0 0] | 4.80 | 1.3 |
| [0 0 −1] | 0.50 | 12 |
| [−1 2 0] | 0.10 | flat |

The band at the electrons' edge, in eV from that edge, through k = (0, 0, 0):

| Distance (Å⁻¹) | Along [0 0 −1] | Along [−1 2 0] | Along [−1 0 0] |
| --- | --- | --- | --- |
| −0.24 | 0.1323 | 0.1227 | 0.1056 |
| −0.22 | 0.1731 | 0.1080 | 0.0886 |
| −0.20 | 0.1933 | 0.0930 | 0.0740 |
| −0.18 | 0.1786 | 0.0784 | 0.0620 |
| −0.16 | 0.1395 | 0.0643 | 0.0518 |
| −0.14 | 0.0995 | 0.0510 | 0.0423 |
| −0.12 | 0.0723 | 0.0388 | 0.0329 |
| −0.10 | 0.0543 | 0.0278 | 0.0237 |
| −0.08 | 0.0375 | 0.0181 | 0.0151 |
| −0.06 | 0.0209 | 0.0101 | 0.0080 |
| −0.04 | 0.0085 | 0.0044 | 0.0032 |
| −0.02 | 0.0019 | 0.0011 | 0.0007 |
| 0.00 | 0.0000 | 0.0000 | 0.0000 |
| 0.02 | 0.0019 | 0.0011 | 0.0007 |
| 0.04 | 0.0085 | 0.0044 | 0.0032 |
| 0.06 | 0.0209 | 0.0101 | 0.0080 |
| 0.08 | 0.0375 | 0.0181 | 0.0151 |
| 0.10 | 0.0543 | 0.0278 | 0.0237 |
| 0.12 | 0.0723 | 0.0388 | 0.0329 |
| 0.14 | 0.0995 | 0.0510 | 0.0423 |
| 0.16 | 0.1395 | 0.0643 | 0.0518 |
| 0.18 | 0.1786 | 0.0784 | 0.0620 |
| 0.20 | 0.1933 | 0.0930 | 0.0740 |
| 0.22 | 0.1731 | 0.1080 | 0.0886 |
| 0.24 | 0.1323 | 0.1227 | 0.1056 |

Its rises and masses are found in the same way.

| Along | Rise (meV) | Mass (mₑ) |
| --- | --- | --- |
| [0 0 −1] | 8.50 | 0.72 |
| [−1 2 0] | 4.40 | 1.4 |
| [−1 0 0] | 3.20 | 1.9 |

### Effective masses

The mass that counts for conduction averages over every valley and band that the carriers occupy. With one time τ between collisions, σ = ne²τ/m, so the calculated σ/τ and n give the tensor 1/m without any knowledge of τ.

For holes at 300 K, BoltzTraP2 returned these densities and conductivities, with σ/τ in 10¹⁶ S/(m s):

| Fermi level into the band (eV) | Holes per cm³ | xx | xy | xz | yy | yz | zz |
| --- | --- | --- | --- | --- | --- | --- | --- |
| −0.280 | 1.35×10¹⁶ | 0.0340 | 0.0000 | 0.0000 | 0.0003 | 0.0000 | 0.0003 |
| −0.260 | 2.93×10¹⁶ | 0.0737 | 0.0000 | 0.0000 | 0.0006 | 0.0000 | 0.0007 |
| −0.240 | 6.35×10¹⁶ | 0.1597 | 0.0000 | 0.0000 | 0.0012 | 0.0000 | 0.0016 |
| −0.220 | 1.38×10¹⁷ | 0.3461 | 0.0000 | 0.0000 | 0.0026 | 0.0000 | 0.0035 |
| −0.200 | 2.98×10¹⁷ | 0.7501 | 0.0000 | 0.0000 | 0.0057 | 0.0000 | 0.0076 |
| −0.180 | 6.47×10¹⁷ | 1.6255 | 0.0000 | 0.0000 | 0.0123 | 0.0000 | 0.0165 |
| −0.160 | 1.40×10¹⁸ | 3.5210 | 0.0000 | 0.0000 | 0.0266 | 0.0000 | 0.0358 |
| −0.140 | 3.03×10¹⁸ | 7.6208 | 0.0000 | 0.0000 | 0.0577 | 0.0000 | 0.0774 |
| −0.120 | 6.55×10¹⁸ | 16.4655 | 0.0000 | 0.0000 | 0.1247 | 0.0000 | 0.1671 |
| −0.100 | 1.41×10¹⁹ | 35.4425 | 0.0000 | 0.0000 | 0.2685 | 0.0000 | 0.3591 |
| −0.080 | 3.01×10¹⁹ | 75.6867 | −0.0001 | 0.0000 | 0.5739 | 0.0000 | 0.7648 |
| −0.060 | 6.33×10¹⁹ | 158.9810 | −0.0002 | 0.0000 | 1.2081 | 0.0000 | 1.5976 |

Between those rows, the 1.0×10¹⁷ holes per cm³ of a net doping of 10¹⁷ have this σ/τ, in the same unit:

```
    0.251408     0.000000     0.000000
    0.000000     0.001903     0.000000
    0.000000     0.000000     0.002554
```

Dividing by ne²/mₑ = 0.2818, also in that unit, gives 1/m in 1/mₑ:

```
    0.89217     0.00000     0.00000
    0.00000     0.00675     0.00000
    0.00000     0.00000     0.00906
```

Its principal masses are 1.1 along [−1 0 0], over 30 along [0 0 −1] and over 30 along [−1 2 0]. The conductivity mass of grains side by side is their harmonic mean, 3.30 mₑ. The Fermi level lies 0.228 eV from the edge, inside the gap, where one parabolic band of free electrons would hold 3.67×10¹⁵ per cm³. The density-of-states mass is therefore (1.00×10¹⁷/3.67×10¹⁵)^(2/3) = 9.05 mₑ.

With four different tenths of the k-points left out of the fit, though never the two at the edges, the conductivity mass is 3.302, 3.299, 3.305 and 3.305. Its largest change, 0.0053 mₑ, is taken as the error from the sampling.

For electrons at 300 K, BoltzTraP2 returned these densities and conductivities, with σ/τ in 10¹⁶ S/(m s):

| Fermi level into the band (eV) | Electrons per cm³ | xx | xy | xz | yy | yz | zz |
| --- | --- | --- | --- | --- | --- | --- | --- |
| −0.204 | 1.38×10¹⁶ | 0.0191 | 0.0000 | 0.0000 | 0.0224 | 0.0000 | 0.0482 |
| −0.184 | 2.98×10¹⁶ | 0.0414 | 0.0000 | 0.0000 | 0.0485 | 0.0000 | 0.1044 |
| −0.164 | 6.46×10¹⁶ | 0.0897 | 0.0000 | 0.0000 | 0.1052 | 0.0000 | 0.2262 |
| −0.144 | 1.40×10¹⁷ | 0.1942 | 0.0000 | 0.0000 | 0.2278 | 0.0000 | 0.4899 |
| −0.124 | 3.03×10¹⁷ | 0.4204 | −0.0001 | 0.0000 | 0.4929 | 0.0000 | 1.0604 |
| −0.104 | 6.54×10¹⁷ | 0.9080 | −0.0002 | 0.0000 | 1.0646 | 0.0000 | 2.2912 |
| −0.084 | 1.41×10¹⁸ | 1.9532 | −0.0004 | 0.0000 | 2.2902 | 0.0000 | 4.9326 |
| −0.064 | 3.01×10¹⁸ | 4.1664 | −0.0007 | 0.0000 | 4.8851 | 0.0000 | 10.5381 |
| −0.044 | 6.35×10¹⁸ | 8.7367 | −0.0014 | 0.0000 | 10.2436 | 0.0000 | 22.1710 |
| −0.024 | 1.30×10¹⁹ | 17.7424 | −0.0024 | 0.0000 | 20.8006 | 0.0000 | 45.3286 |
| −0.004 | 2.55×10¹⁹ | 34.1669 | −0.0030 | 0.0000 | 40.0382 | 0.0000 | 88.4180 |
| +0.016 | 4.67×10¹⁹ | 61.1298 | −0.0021 | 0.0000 | 71.4948 | 0.0000 | 161.7160 |
| +0.036 | 7.95×10¹⁹ | 100.7250 | 0.0000 | 0.0000 | 117.0180 | 0.0000 | 275.2100 |

Between those rows, the 1.0×10¹⁷ electrons per cm³ of a net doping of 10¹⁷ have this σ/τ, in the same unit:

```
    0.1389     0.0000     0.0000
    0.0000     0.1628     0.0000
    0.0000     0.0000     0.3502
```

Dividing by ne²/mₑ = 0.2818, also in that unit, gives 1/m in 1/mₑ:

```
    0.493     0.000     0.000
    0.000     0.578     0.000
    0.000     0.000     1.243
```

Its principal masses are 0.80 along [0 0 −1], 1.7 along [−1 2 0] and 2.0 along [−1 0 0]. The conductivity mass of grains side by side is their harmonic mean, 1.30 mₑ. The Fermi level lies 0.153 eV from the edge, inside the gap, where one parabolic band of free electrons would hold 6.81×10¹⁶ per cm³. The density-of-states mass is therefore (1.00×10¹⁷/6.81×10¹⁶)^(2/3) = 1.29 mₑ.

With four different tenths of the k-points left out of the fit, though never the two at the edges, the conductivity mass is 1.264, 1.290, 1.287 and 1.315. Its largest change, 0.032 mₑ, is taken as the error from the sampling. BoltzTraP2's four fits and sums, for both carriers, took 12 s on 4 CPUs (Intel Xeon @ 2.80GHz).

Hotter carriers reach further from the edge, where a band is no longer a parabola and other valleys begin:

| Carriers | T (K) | Lightest | Middle | Heaviest | Conductivity mass | Density-of-states mass |
| --- | --- | --- | --- | --- | --- | --- |
| holes | 300 | 1.12 | over 30 | over 30 | 3.30 | 9.05 |
| holes | 600 | 1.26 | over 30 | over 30 | 3.69 | 6.11 |
| holes | 900 | 1.48 | over 30 | over 30 | 4.34 | 4.92 |
| electrons | 300 | 0.805 | 1.73 | 2.03 | 1.30 | 1.29 |
| electrons | 600 | 0.890 | 2.56 | 2.60 | 1.58 | 1.48 |
| electrons | 900 | 1.15 | 3.57 | 3.89 | 2.13 | 1.69 |

### The undoped crystal

A band holds carriers as N = 2(m kT/2πħ²)^(3/2) levels at its edge would, with m the density-of-states mass above. Heat then excites nᵢ = √(N_c N_v) exp(−E_g/2kT) of each kind. The gap is 1.219 + 1.455 = 2.674 eV, with the correction from the dielectric-dependent hybrid of r²SCAN, and is kept at its value for atoms at rest. Hybrids differ in how much exact exchange they mix in, and so in the gap. In the calculation of this polymorph's optics, HSE06 widens it by 1.769 − 1.201 = 0.568 eV. That would multiply nᵢ at 300 K by exp((1.455 − 0.568) eV/2kT), which is about 2.8×10⁷, and shows how uncertain nᵢ is.

| T (K) | N_c (per cm³) | N_v (per cm³) | E_g/2kT | nᵢ (per cm³) | Fermi level above the valence top (eV) |
| --- | --- | --- | --- | --- | --- |
| 300 | 3.69×10¹⁹ | 6.83×10²⁰ | 51.72 | 0.00549 | 1.375 |
| 600 | 1.28×10²⁰ | 1.07×10²¹ | 25.86 | 2.18×10⁹ | 1.392 |
| 900 | 2.88×10²⁰ | 1.42×10²¹ | 17.24 | 2.08×10¹³ | 1.399 |

### The Hall effect

With one kind of carrier alone, a Hall measurement gives n/r in place of the carriers' density n. With one time between collisions, the factor r is 1 for a single parabolic band, and departs from it where bands are warped or where light and heavy carriers conduct together. The sums were taken on a mesh of 75×63×33. For each carrier, S is the sum of v²(−∂f/∂E) along an axis, in 1/mₑ, and A is that of the slopes times the band's curvature in the plane of two axes, in 1/mₑ². For a field along axis 3, r₃ = A₁₂/(S₁S₂), and likewise for the others. None is given where the carriers would have to move along an axis with a mass over 3, since they would hop. A time that changes with energy would raise r. The fit and these sums took 5 s on 16 CPUs (AMD EPYC).

For electrons, axes 1, 2 and 3 lie along [0 0 −1], [−1 2 0] and [−1 0 0].

| T (K) | Per cm³ | S₁ | S₂ | S₃ | A₂₃ | A₁₃ | A₁₂ | r₁ | r₂ | r₃ |
| --- | --- | --- | --- | --- | --- | --- | --- | --- | --- | --- |
| 300 | 10¹⁷ | 1.243 | 0.5777 | 0.4927 | 0.2870 | 0.6030 | 0.7204 | 1.01 | 0.98 | 1.00 |
| 300 | 10¹⁹ | 1.238 | 0.5696 | 0.4858 | 0.2788 | 0.5922 | 0.7074 | 1.01 | 0.99 | 1.00 |
| 300 | 10²⁰ | 1.232 | 0.5108 | 0.4426 | 0.2269 | 0.5451 | 0.6383 | 1.00 | 1.00 | 1.01 |
| 600 | 10¹⁷ | 1.124 | 0.3905 | 0.3840 | 0.1696 | 0.4617 | 0.4918 | 1.13 | 1.07 | 1.12 |
| 600 | 10¹⁹ | 1.121 | 0.3864 | 0.3816 | 0.1670 | 0.4586 | 0.4867 | 1.13 | 1.07 | 1.12 |
| 600 | 10²⁰ | 1.097 | 0.3512 | 0.3620 | 0.1464 | 0.4330 | 0.4442 | 1.15 | 1.09 | 1.15 |
| 900 | 10¹⁷ | 0.8681 | 0.2570 | 0.2802 | 0.09749 | 0.3089 | 0.3002 | 1.35 | 1.27 | 1.35 |
| 900 | 10¹⁹ | 0.8651 | 0.2550 | 0.2788 | 0.09638 | 0.3068 | 0.2975 | 1.36 | 1.27 | 1.35 |
| 900 | 10²⁰ | 0.8374 | 0.2378 | 0.2665 | 0.08704 | 0.2889 | 0.2737 | 1.37 | 1.29 | 1.37 |

### Limits

A mass's error bar is its largest change when a tenth of the k-points is left out of the fit. That covers the sampling alone, and not the functional or the model. Two of the holes' bands meet within 0.1 eV of the edge. The series rounds such a crossing, which can move the mass by more than its error bar. Spin–orbit coupling is left out of S8, though heavy elements make up much of a band edge in the run that relaxed the cell, so that side's mass is uncertain. No Boltzmann mobility is given for holes. The holes' conductivity mass is over 3 electron masses, so they would go only about an atomic spacing between collisions, and band transport doesn't describe them. No Boltzmann mobility is given for electrons. It would need the static permittivity and the elastic constants of this cell from DFT. Whether the crystal can be doped is a question for its defects.

## Thermoelectric transport in Cs3ReS3F (S8)

The bands are VASP's, in r²SCAN, with a Hubbard U where the polymorph has one.

The values are those of state S8, which stands for the polymorph. The bands, and any rates of scattering, are those of the calculation of the carriers.

### From the bands alone

The Seebeck coefficient S is the mean entropy that a carrier takes with it, over its charge. It depends on how the time between collisions changes with energy, and not on its size, so with few carriers, all of one kind, the bands nearly settle it. Rigid bands are filled to each doping. Two simple models show how much it hangs on the scattering: one time for all carriers, and a rate in proportion to the density of states, as sound waves give. σ/τ is the conductivity for each second of that one time. A mean S is tr(σS)/tr σ, in which each direction counts by its conductivity, so off-diagonal terms can put it outside the three entries shown. The second model's rate can turn the sign of S, which is that model's doing and no prediction. Where heat excites about as many carriers as the doping gives, electrons and holes cancel in S, which then hangs on the gap and on the ratio of their times.

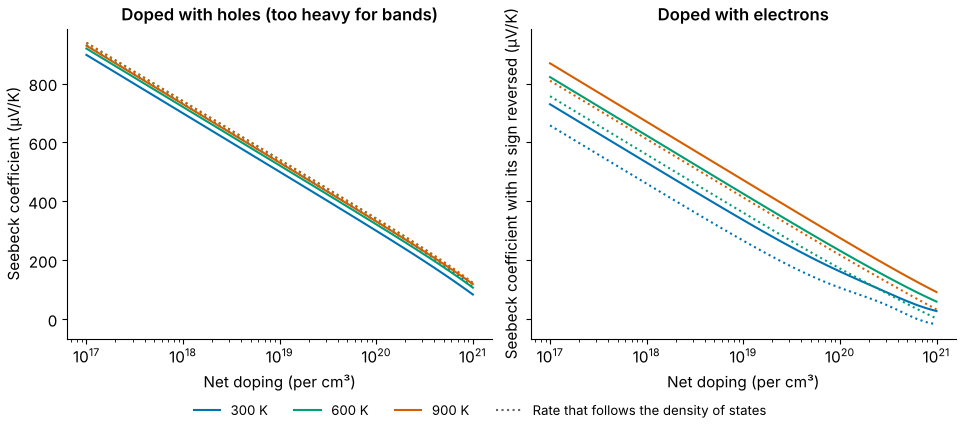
The Seebeck coefficient of Cs3ReS3F (S8) from its bands alone, for grains side by side. Solid lines give every carrier the same time between collisions, and dotted ones a rate of scattering in proportion to the density of states. Where the carriers are too heavy for bands, the values are only formal.

With holes, which are too heavy for band transport, so that these are formal values, BoltzTraP2's sums give the following, with S in μV/K:

| T (K) | Net doping per cm³ | Fermi level into the band (eV) | S xx | S yy | S zz | Mean S | Mean S in the second model | σ/τ (S/(m s)) |
| --- | --- | --- | --- | --- | --- | --- | --- | --- |
| 300 | 10¹⁷ | −0.228 | +897 | +912 | +890 | +897 | +930 | 8.53×10¹⁴ |
| 300 | 3×10¹⁷ | −0.200 | +803 | +817 | +795 | +803 | +835 | 2.56×10¹⁵ |
| 300 | 10¹⁸ | −0.169 | +699 | +714 | +692 | +699 | +731 | 8.53×10¹⁵ |
| 300 | 3×10¹⁸ | −0.140 | +604 | +619 | +597 | +604 | +637 | 2.56×10¹⁶ |
| 300 | 10¹⁹ | −0.109 | +500 | +515 | +493 | +500 | +533 | 8.53×10¹⁶ |
| 300 | 3×10¹⁹ | −0.080 | +405 | +420 | +399 | +405 | +438 | 2.56×10¹⁷ |
| 300 | 10²⁰ | −0.047 | +300 | +315 | +295 | +300 | +332 | 8.50×10¹⁷ |
| 300 | 3×10²⁰ | −0.014 | +201 | +218 | +201 | +201 | +232 | 2.53×10¹⁸ |
| 300 | 10²¹ | +0.043 | +83 | +109 | +101 | +84 | +109 | 8.05×10¹⁸ |
| 600 | 10¹⁷ | −0.480 | +918 | +958 | +942 | +919 | +938 | 7.63×10¹⁴ |
| 600 | 3×10¹⁷ | −0.423 | +824 | +863 | +847 | +824 | +844 | 2.29×10¹⁵ |
| 600 | 10¹⁸ | −0.361 | +720 | +760 | +744 | +720 | +740 | 7.63×10¹⁵ |
| 600 | 3×10¹⁸ | −0.304 | +625 | +665 | +649 | +626 | +645 | 2.29×10¹⁶ |
| 600 | 10¹⁹ | −0.241 | +521 | +561 | +545 | +522 | +541 | 7.63×10¹⁶ |
| 600 | 3×10¹⁹ | −0.184 | +426 | +466 | +450 | +427 | +446 | 2.29×10¹⁷ |
| 600 | 10²⁰ | −0.120 | +321 | +362 | +346 | +322 | +341 | 7.58×10¹⁷ |
| 600 | 3×10²⁰ | −0.056 | +223 | +266 | +251 | +224 | +241 | 2.24×10¹⁸ |
| 600 | 10²¹ | +0.034 | +106 | +158 | +145 | +107 | +119 | 6.88×10¹⁸ |
| 900 | 10¹⁷ | −0.742 | +928 | +972 | +959 | +929 | +939 | 6.50×10¹⁴ |
| 900 | 3×10¹⁷ | −0.656 | +833 | +878 | +865 | +834 | +844 | 1.95×10¹⁵ |
| 900 | 10¹⁸ | −0.563 | +729 | +774 | +761 | +730 | +740 | 6.50×10¹⁵ |
| 900 | 3×10¹⁸ | −0.478 | +635 | +679 | +666 | +635 | +645 | 1.95×10¹⁶ |
| 900 | 10¹⁹ | −0.384 | +531 | +576 | +562 | +532 | +542 | 6.49×10¹⁶ |
| 900 | 3×10¹⁹ | −0.298 | +436 | +481 | +468 | +437 | +446 | 1.94×10¹⁷ |
| 900 | 10²⁰ | −0.203 | +331 | +376 | +363 | +332 | +341 | 6.43×10¹⁷ |
| 900 | 3×10²⁰ | −0.110 | +233 | +280 | +267 | +234 | +243 | 1.88×10¹⁸ |
| 900 | 10²¹ | +0.011 | +118 | +168 | +156 | +119 | +123 | 5.62×10¹⁸ |

With four different tenths of the k-points left out of the fit, the mean S at 300 K and 10¹⁹ holes per cm³ is +500.3, +500.2, +500.4 and +500.3.

With electrons, BoltzTraP2's sums give the following, with S in μV/K:

| T (K) | Net doping per cm³ | Fermi level into the band (eV) | S xx | S yy | S zz | Mean S | Mean S in the second model | σ/τ (S/(m s)) |
| --- | --- | --- | --- | --- | --- | --- | --- | --- |
| 300 | 10¹⁷ | −0.153 | −721 | −715 | −740 | −730 | −658 | 2.17×10¹⁵ |
| 300 | 3×10¹⁷ | −0.124 | −627 | −620 | −645 | −635 | −563 | 6.52×10¹⁵ |
| 300 | 10¹⁸ | −0.093 | −523 | −517 | −542 | −532 | −460 | 2.17×10¹⁶ |
| 300 | 3×10¹⁸ | −0.064 | −429 | −423 | −448 | −438 | −366 | 6.50×10¹⁶ |
| 300 | 10¹⁹ | −0.031 | −328 | −321 | −347 | −336 | −266 | 2.15×10¹⁷ |
| 300 | 3×10¹⁹ | +0.001 | −240 | −231 | −259 | −248 | −182 | 6.36×10¹⁷ |
| 300 | 10²⁰ | +0.046 | −156 | −140 | −173 | −162 | −107 | 2.05×10¹⁸ |
| 300 | 3×10²⁰ | +0.106 | −94 | −62 | −101 | −92 | −49 | 5.88×10¹⁸ |
| 300 | 10²¹ | +0.207 | −16 | +16 | −38 | −27 | +18 | 1.30×10¹⁹ |
| 600 | 10¹⁷ | −0.370 | −817 | −792 | −834 | −822 | −757 | 1.78×10¹⁵ |
| 600 | 3×10¹⁷ | −0.313 | −723 | −698 | −739 | −727 | −662 | 5.35×10¹⁵ |
| 600 | 10¹⁸ | −0.251 | −619 | −594 | −636 | −624 | −559 | 1.78×10¹⁶ |
| 600 | 3×10¹⁸ | −0.194 | −524 | −499 | −541 | −529 | −464 | 5.34×10¹⁶ |
| 600 | 10¹⁹ | −0.131 | −421 | −396 | −438 | −426 | −361 | 1.77×10¹⁷ |
| 600 | 3×10¹⁹ | −0.071 | −328 | −302 | −344 | −332 | −269 | 5.27×10¹⁷ |
| 600 | 10²⁰ | −0.002 | −229 | −201 | −244 | −232 | −172 | 1.70×10¹⁸ |
| 600 | 3×10²⁰ | +0.074 | −143 | −114 | −155 | −146 | −89 | 4.64×10¹⁸ |
| 600 | 10²¹ | +0.185 | −52 | −46 | −64 | −59 | −2 | 1.07×10¹⁹ |
| 900 | 10¹⁷ | −0.618 | −869 | −853 | −874 | −869 | −810 | 1.32×10¹⁵ |
| 900 | 3×10¹⁷ | −0.532 | −774 | −758 | −779 | −774 | −715 | 3.96×10¹⁵ |
| 900 | 10¹⁸ | −0.439 | −670 | −655 | −675 | −670 | −611 | 1.32×10¹⁶ |
| 900 | 3×10¹⁸ | −0.354 | −576 | −560 | −580 | −576 | −517 | 3.95×10¹⁶ |
| 900 | 10¹⁹ | −0.260 | −472 | −457 | −477 | −472 | −413 | 1.31×10¹⁷ |
| 900 | 3×10¹⁹ | −0.173 | −378 | −363 | −382 | −378 | −319 | 3.91×10¹⁷ |
| 900 | 10²⁰ | −0.075 | −276 | −262 | −279 | −276 | −218 | 1.26×10¹⁸ |
| 900 | 3×10²⁰ | +0.023 | −187 | −177 | −186 | −185 | −128 | 3.45×10¹⁸ |
| 900 | 10²¹ | +0.151 | −99 | −113 | −85 | −92 | −33 | 8.49×10¹⁸ |

With four different tenths of the k-points left out of the fit, the mean S at 300 K and 10¹⁹ electrons per cm³ is −328.2, −335.0, −336.4 and −342.9.

### Limits

The error bar on a Seebeck coefficient from the bands alone is its largest change when a tenth of the k-points is left out of the fit. That covers the sampling alone, and not the functional or the model. Two of the holes' bands meet within 0.1 eV of the edge. The series rounds such a crossing, which can move the mass by more than its error bar. Spin–orbit coupling is left out of S8, though heavy elements make up much of a band edge in the run that relaxed the cell, so that side's mass is uncertain. No power factor is given for holes. The holes' conductivity mass is over 3 electron masses, so they would go only about an atomic spacing between collisions, and band transport doesn't describe them. No power factor is given for electrons. It would need the static permittivity and the elastic constants of this cell from DFT. The holes are so heavy that they may hop, and the Seebeck coefficient of a band then doesn't apply. The bands are taken as rigid, and as they are at 0 K. Whether the crystal can be doped so far, or survives these temperatures, isn't decided here.
